# Simulated properties of Li4Fe2SnBr14, polymorph F3

The nominal charges in Li4Fe2SnBr14 are Li +1, Fe +3, Sn +4 and Br -1. A structure search gave the polymorphs and their orderings their names. “The learned potential” is the interatomic potential of that search. Our DFT code, like VASP, is a plane-wave DFT code. r²SCAN+EpsX is a hybrid whose share of exact exchange is set by the crystal's calculated ε∞. These logs supplement a report on the compound, whose other calculations supply the inputs that aren't derived here.

S18, one ordering of polymorph F3, as relaxed in r²SCAN+rVV10 with no U, in fractional coordinates:
C2/m; a 6.520, b 26.712, c 6.591, α 90.0, β 108.3, γ 90.0
Li 4h 0.000 0.357 0.500
Li 4h 0.000 0.074 0.500
Fe 4h 0.000 0.209 0.500
Sn 2d 0.500 0.000 0.500
Br 8j 0.261 0.070 0.257
Br 8j 0.249 0.282 0.729
Br 8j 0.229 0.148 0.743
Br 4i 0.250 0.000 0.740
Li has 6 Br at 2.68–2.73 Å; Fe has 6 Br at 2.44–2.68 Å; Sn has 6 Br at 2.60–2.64 Å.
By those neighbours, the Li polyhedra share edges with one another and form chains; the Fe polyhedra share edges with one another and form chains; no two Sn share an anion. All the bonds between cations and anions together form sheets.

A calculation below may use another cell or other axes, or relax the structure again.

## Magnetism of Li4Fe2SnBr14, polymorph F3

These runs look for the magnetic ground state. They fix a Hubbard U, try several fillings of the open shells, and go on to compare spin orders where there are any to compare.

Starting structure, polymorph F3 (state S18), as r²SCAN+rVV10 relaxed it
atoms  volume (Å³ an atom)
21     25.952

Our DFT code, linear response in r²SCAN+U, polymorph F3, in a first state, with U in = Fe 4.0 eV, cell repeated 1×1×1
Crystal: 21 atoms, lattice volume = 544.995 Å³
Fe (atom 4 and its equivalents): n₀ = 5.9453, χ₀ = -0.3011 eV⁻¹, χ = -0.1353 eV⁻¹, U = 4.068 eV

Our DFT code, linear response in r²SCAN+U, polymorph F3, in the lowest state of the search below, with U in = Fe 4.07 eV, cell repeated 1×1×1
Crystal: 21 atoms, lattice volume = 544.995 Å³
Fe (atom 4 and its equivalents): n₀ = 5.9437, χ₀ = -0.2999 eV⁻¹, χ = -0.1351 eV⁻¹, U = 4.065 eV

U by element, polymorph F3. The U used comes from the state before the last search, as the mean over that element's sites, and the last column is how far it moves when recalculated in that search's lowest state
element  U used (eV)  from             change (eV)
Fe       4.07         linear response  0.0

Occupation-matrix control in r²SCAN+U, polymorph F3, Fe with 5 electrons: 5 of 5 starts converged (the shell has 1 high-spin filling), and the lowest 5 are listed
start                        above lowest (eV an ion)  gap (eV)  moments (μB)
↑ z2 xz yz x2-y2 xy, ↓ none  0.0000                    1.78      Fe +4.01,+4.01 Br |m| 0.00 to 0.17
↑ z2 xz yz xy, ↓ xz          0.5769                    0.00      Fe +3.41,+3.41 Br |m| 0.01 to 0.15
↑ z2 xz yz xy, ↓ xy          0.6047                    0.04      Fe +3.40,+3.40 Br |m| 0.01 to 0.11
↑ xz yz xy, ↓ yz xy          1.9950                    0.81      Fe +0.88,+0.88
↑ xz yz xy, ↓ xz xy          1.9952                    0.81      Fe +0.88,+0.88

Our DFT code, U-ramping in r²SCAN+U, polymorph F3 (some columns)
ramp step   1: up U = 0.0000 eV  F+E_penalty+E_count = -54954.25580652 eV  (n_scf = 22, accepted)
ramp step   2: up U = 0.2500 eV  F+E_penalty+E_count = -54954.06177015 eV  (n_scf = 11, accepted)
ramp step   3: up U = 0.5000 eV  F+E_penalty+E_count = -54953.86995972 eV  (n_scf = 11, accepted)
ramp step   4: up U = 1.0000 eV  F+E_penalty+E_count = -54953.49302415 eV  (n_scf = 12, accepted)
ramp step   5: up U = 1.5000 eV  F+E_penalty+E_count = -54953.12494260 eV  (n_scf = 12, accepted)
ramp step   6: up U = 2.2500 eV  F+E_penalty+E_count = -54952.58900304 eV  (n_scf = 13, accepted)
ramp step   7: up U = 3.0000 eV  F+E_penalty+E_count = -54952.07149570 eV  (n_scf = 13, accepted)
ramp step   8: up U = 3.7500 eV  F+E_penalty+E_count = -54951.57093044 eV  (n_scf = 14, accepted)
ramp step   9: up U = 4.0700 eV  F+E_penalty+E_count = -54951.36209721 eV  (n_scf = 13, accepted)

The routes to the ground state at that U, polymorph F3. Each is named for its start, which the run is free to leave. The fillings tried have the nominal charge's count of electrons, or one within an electron of it. Where none of them beat the state that the search began with, an element's lowest filling is that state's
route                          E (eV)        gap (eV)  moments (μB)
lowest of all                  -54951.3621   1.777     Fe +4.01,+4.01 Br |m| 0.00 to 0.17
each element's lowest filling  -54951.36209  1.777     Fe +4.01,+4.01 Br |m| 0.00 to 0.17
Our code's search              -54951.3621   1.778     Fe +4.01,+4.01 Br |m| 0.00 to 0.17
U-ramping                      -54951.3621   1.777     Fe +4.01,+4.01 Br |m| 0.00 to 0.17

The state that goes on, after relaxation of the cell and atoms in r²SCAN+U+D4, polymorph F3
state      atoms  volume (Å³ an atom)  space group  E (eV)        gap (eV)  moments (μB)
filling 1  21     26.387               C2/m         -54953.21686  1.713     Fe +4.02,+4.02 Br |m| 0.00 to 0.17

The primitive cell to which the supercells and wavevectors below refer, and its spins, polymorph F3
a =   6.5533  -0.0022   0.0214  (Å; length 6.553)
b =  -2.1353   0.0006   6.2930  (Å; length 6.645)
c =  -3.2721 -13.4208  -0.0105  (Å; length 13.814)
element  fractional position   moment (μB)
Fe       0.7887 0.4996 0.5770  +4.02
Fe       0.2116 0.4995 0.4227  +4.02

Collinear spin orders in r²SCAN+U, polymorph F3: the lowest 14 of 24, each against parallel spins in its own supercell (rows of the matrix on the primitive cell)
supercell    spins     above parallel (meV a primitive cell)  gap (eV)
100/011/002  uudd      -4.598                                 1.80
100/020/001  uudd      -4.499                                 1.79
101/011/004  uududdud  -2.194                                 1.76
101/011/004  uuuudddd  -2.134                                 1.76
101/011/003  uududd    -1.062                                 1.77
101/010/002  uddu      -0.812                                 1.82
101/010/002  uudd      -0.700                                 1.81
102/010/003  uududd    -0.659                                 1.80
102/013/004  uuddduud  0.108                                  1.80
102/011/003  uududd    0.280                                  1.78
101/012/003  uududd    0.345                                  1.78
102/013/004  uudduddu  0.664                                  1.77
101/011/004  ududdudu  1.462                                  1.81
101/011/002  uddu      1.522                                  1.80

The order that is called the lowest from here on, polymorph F3
uudd in 100/011/002

Heisenberg fit, E = −Σ J s·s′ over pairs of unit spins within 12.0 Å, polymorph F3: 24 orders, rms energy 3.066 meV, rms miss of an order that is left out 0.014 meV
pair   distance (Å)  pairs a cell  J (meV)  error (meV)
Fe–Fe  3.88–3.88     2             1.979    0.002
Fe–Fe  6.55–6.55     2             -0.303   0.002
Fe–Fe  6.65–6.65     2             -0.110   0.002
Fe–Fe  6.73–6.73     2             -0.078   0.002
Fe–Fe  7.71–7.71     2             -0.685   0.001
Fe–Fe  8.55–8.55     2             -0.234   0.002
Fe–Fe  10.04–10.05   2             -0.022   0.002
Fe–Fe  10.17–10.17   2             -0.009   0.002
Fe–Fe  10.72–10.72   2             -0.008   0.002
Fe–Fe  11.35–11.35   1             -0.052   0.003

Our DFT code, HSE06, polymorph F3, the lowest order, run in supercell 100/011/002
Crystal: 42 atoms, lattice volume = 1108.259 Å³
Magnetization: 0.0000 μB (156.0000 up, 156.0000 down)
Absolute magnetization: 20.1543 μB (∫|ρ↑−ρ↓|, with the PAW one-centre terms)
E sigma→0 (E₀):  -109636.901272 eV

Our DFT code, HSE06, polymorph F3, a rival (uu in 100/010/001), run in supercell 100/011/002
Crystal: 42 atoms, lattice volume = 1108.259 Å³
Magnetization: 20.0000 μB (166.0000 up, 146.0000 down)
Absolute magnetization: 20.2529 μB (∫|ρ↑−ρ↓|, with the PAW one-centre terms)
E sigma→0 (E₀):  -109636.892687 eV

That rival above the lowest order, polymorph F3. It is the closest among the orders that fit one supercell with the lowest, kept their moments before the hybrid and differ from it in the fitted pairs' alignments. The hybrid's difference is rounded to a hundredth of a meV
functional  meV a primitive cell
r²SCAN+U    4.598
HSE06       4.290
other orders that lie below that rival in r²SCAN+U and weren't run in HSE06: 7, the nearest within 0.099 meV of the lowest

Classical Monte Carlo on the fitted couplings, without anisotropy, polymorph F3. The order parameter m is the root of the spins' share in their strongest wavevector, and the other columns are the largest cell's. χ is from the net moment's mean square with nothing subtracted, so in a cell with a net moment it grows with the cell
T (K)  m, 512 spins  m, 1440 spins  m, 4096 spins  C (k_B a spin)  χ (μB/T a spin)  net moment / saturation  wavevector
3.36   0.879         0.876          0.876          1.07            0.129            0.005                    0 0.5 0.5
4.46   0.839         0.830          0.833          1.22            0.15             0.006                    0 0.5 0.5
5.52   0.789         0.794          0.785          1.20            0.156            0.007                    0 0.5 0.5
7.33   0.724         0.680          0.688          1.01            0.144            0.008                    0 0.5 0.5
9.72   0.563         0.552          0.562          1.42            0.173            0.010                    0 0.5 0.5
12     0.403         0.313          0.239          1.84            0.169            0.011                    0 0.5 0.375
15.9   0.212         0.145          0.096          0.78            0.176            0.013                    0 0.5 0.375
20     0.174         0.114          0.074          0.46            0.162            0.014                    0 0.5 0.375
26.2   0.152         0.100          0.063          0.28            0.145            0.015                    0.062 0.5 0.375

Peaks in that Monte Carlo, polymorph F3
spins  peak of m's variance (K)  maximum of smoothed C (K)  its height (k_B a spin)
512    9.07                      12                         1.86
1440   10.63                     12                         1.64
4096   11.08                     11.2                       1.84
peak of m's variance for 8 sets of couplings drawn from the fit's errors, each cooled through half as many temperatures, 512 spins (K): 9.66, 9.69, 9.89, 9.5, 7.34, 11.15, 7.43, 9.42
their standard deviation (K): 1.28
m at the lowest temperature (0.534 K), from the smallest cell to the largest: 0.982, 0.982, 0.982
the largest cell's strongest wavevector at the 46 temperatures below the peak: 0 0.5 0.5 at 46
its highest m there: 0.982

The lowest order after its own relaxation in r²SCAN+U+D4, polymorph F3. A supercell has its own k-mesh, so this energy doesn't compare with the primitive cell's
state         atoms  volume (Å³ an atom)  space group  E (eV)         gap (eV)  moments (μB)
lowest order  42     26.387               C2/m         -109906.44991  1.799     Fe +4.02,+4.02,-4.02,-4.02 Br |m| 0.00 to 0.17



Our DFT code, the lowest of the runs with spin–orbit coupling, polymorph F3. Fully relativistic potentials give this energy a zero of its own.
r²SCAN+U gives a shell that isn't half full too little orbital moment, in an f shell by several times, so its orbital and total moments here are unreliable
Magnetization: |M| = 0.0000 μB,  M = (-0.0000, +0.0000, +0.0000) μB
E sigma→0 (E₀):  -109781.425178 eV
--- Hubbard shell moments (per corrected site; Tr N in electrons; μ in μ_B) ---
  shell 0 (Fe): Tr N=5.9398  μ_S=(+3.4970, -0.0315, -2.0174)  μ_L=(+0.0649, -0.0005, -0.0376)  μ=(+3.5619, -0.0320, -2.0551)
  shell 1 (Fe): Tr N=5.9398  μ_S=(+3.4970, -0.0315, -2.0174)  μ_L=(+0.0649, -0.0005, -0.0376)  μ=(+3.5619, -0.0320, -2.0551)
  shell 2 (Fe): Tr N=5.9398  μ_S=(-3.4970, +0.0315, +2.0174)  μ_L=(-0.0649, +0.0005, +0.0376)  μ=(-3.5619, +0.0320, +2.0551)
  shell 3 (Fe): Tr N=5.9398  μ_S=(-3.4970, +0.0315, +2.0174)  μ_L=(-0.0649, +0.0005, +0.0376)  μ=(-3.5619, +0.0320, +2.0551)

Classical Monte Carlo on the fitted couplings, with an anisotropy of 0.0000, 0.6720, 0.7927 meV a spin (the principal values over the cell's 4 spins), polymorph F3. The order parameter m is the root of the spins' share in their strongest wavevector, and the other columns are the largest cell's. χ is from the net moment's mean square with nothing subtracted, so in a cell with a net moment it grows with the cell
T (K)  m, 512 spins  m, 1440 spins  m, 4096 spins  C (k_B a spin)  χ (μB/T a spin)  net moment / saturation  wavevector
4.77   0.919         0.919          0.918          1.14            0.121            0.006                    0 0.5 0.5
5.9    0.897         0.896          0.896          1.26            0.111            0.006                    0 0.5 0.5
7.83   0.854         0.853          0.853          1.32            0.122            0.007                    0 0.5 0.5
10     0.796         0.796          0.794          1.29            0.113            0.008                    0 0.5 0.5
12.9   0.676         0.679          0.676          1.68            0.135            0.010                    0 0.5 0.5
17.1   0.232         0.154          0.105          0.90            0.178            0.013                    0 0.5 0.375
21.1   0.173         0.113          0.074          0.55            0.172            0.014                    0.062 0.438 0.375
28     0.150         0.097          0.061          0.22            0.123            0.014                    0 0.5 0.25
37.1   0.143         0.090          0.057          0.12            0.0995           0.014                    0.062 0.438 0

Peaks in that Monte Carlo, polymorph F3
spins  peak of m's variance (K)  maximum of smoothed C (K)  its height (k_B a spin)
512    15.08                     14.8                       2.43
1440   15.5                      14.8                       2.25
4096   15.24                     14.8                       2.23
peak of m's variance for 8 sets of couplings drawn from the fit's errors, each cooled through half as many temperatures, 512 spins (K): 15.39, 15.45, 15.42, 14.86, 14.72, 15.43, 15.49, 15.47
their standard deviation (K): 0.31
m at the lowest temperature (1.34 K), from the smallest cell to the largest: 0.979, 0.979, 0.979
the largest cell's strongest wavevector at the 38 temperatures below the peak: 0 0.5 0.5 at 38
its highest m there: 0.979

Our DFT code, high-frequency dielectric tensor by linear response in HSE06, polymorph F3, and the hybrid's share of exact exchange
  4.054   -0.021    0.068
 -0.021    3.915    0.001
  0.068    0.001    3.351
3 / trace = 3 / 11.320 = 0.265
Our DFT code warned that the k-mesh looks too coarse for this response.

On the structure relaxed in r2SCAN+EpsX+D4, polymorph F3 (42 atoms, C2/m, 25.853 Å³ an atom). The gaps are between the points of a coarse k-mesh, and so are upper limits
method and order                E (eV)         gap (eV)  net moment (μB)  moments (μB)
r2SCAN+EpsX+D4, lowest order    -109891.30929  3.86      0.0              Fe +4.12,+4.12,-4.12,-4.12 Br |m| 0.00 to 0.16
r2SCAN+EpsX+D4, parallel spins  -109891.30081  3.784     20.0             Fe +4.13,+4.13,+4.13,+4.13 Br |m| 0.00 to 0.16
HSE06+D4, lowest order          -109645.58553  2.528     0.0              Fe +4.03,+4.03,-4.03,-4.03 Br |m| 0.00 to 0.17

The lowest order's own cell after that relaxation, and its moments over 0.3 μB, polymorph F3
a =  -6.5012  -0.0001  -0.0070  (Å; length 6.501)
b =   2.2373   0.0001  12.5271  (Å; length 12.725)
c =   1.1188  13.3352   6.2636  (Å; length 14.775)
element  fractional position   moment (μB)
Fe       0.7496 0.5392 0.4211  +4.12
Fe       0.2496 0.4602 0.5791  +4.12
Fe       0.2496 0.0392 0.4211  -4.12
Fe       0.7496 0.9602 0.5791  -4.12

### Limits

An order is the lowest only among the collinear ones that were tried, and on the one state of the open shells that they started from. Any temperature is for classical spins with fitted couplings. For an open f shell that isn't half filled, those leave out the shell's large anisotropy, and the temperature is no prediction.

## The Hubbard U of Li4Fe2SnBr14, polymorph F3

Semilocal functionals spread the electrons of a partly filled d or f shell too far, because each electron partly repels itself. DFT+U adds a penalty on fractional occupations of that shell, and its strength U has to come from somewhere. Here it is calculated in two ways, in VASP 6.6.1 with r²SCAN.

The structure is state S18 of polymorph F3. These are its lattice vectors in Å, and its atoms with their fractional coordinates:

```
   6.5201    0.0000    0.0396
  -2.1068    0.0000    6.2455
   3.2600  -13.3562    0.0198
1 Li 0.3565 0.5000 0.2869
2 Li 0.0737 0.5000 0.8527
3 Li 0.9263 0.5000 0.1473
4 Li 0.6435 0.5000 0.7131
5 Fe 0.2089 0.5000 0.5821
6 Fe 0.7911 0.5000 0.4179
7 Br 0.3316 0.2571 0.8594
8 Br 0.6684 0.7429 0.1406
9 Br 0.1910 0.2571 0.1406
10 Br 0.5311 0.7287 0.4357
11 Br 0.0331 0.2713 0.4357
12 Br 0.3772 0.7432 0.7045
13 Br 0.9183 0.2568 0.7045
14 Br 0.2499 0.7401 0.0000
15 Br 0.7501 0.2599 0.0000
16 Br 0.0817 0.7432 0.2955
17 Br 0.6228 0.2568 0.2955
18 Br 0.9669 0.7287 0.5643
19 Br 0.4689 0.2713 0.5643
20 Br 0.8090 0.7429 0.8594
21 Sn 0.5000 0.5000 0.0000
```

### The U that matches a hybrid functional

A hybrid functional removes part of the same self-interaction error as a U does, with no parameter for each element. So one way to fix U is to ask at which value r²SCAN+U leaves the same moment on the open shell as HSE06 does. That moment measures how far the shell's electrons are shared with its neighbours. All these runs have the cell of 21 atoms, a 2×2×1 k-mesh and a cutoff of 500 eV, so that they can be compared directly. The U has Dudarev's form, in which it stands for U − J. Every run starts from the orbitals at U = 4 eV, directly or through its neighbours in U, and is restarted if it doesn't settle, sometimes from free atoms. The inputs shown are excerpts, and the cycles shown are the last start's last. HSE06 has PRECFOCK = Fast. In the tables of moments, ion 5 is Fe, ion 6 is Fe.

#### r²SCAN+U at U = 0 eV

```
DAV:  10    -0.281592503527E+03    0.52768E-04   -0.28861E-05  1605   0.879E-02    0.860E-03
DAV:  11    -0.281592486683E+03    0.16844E-04   -0.12738E-05  1260   0.509E-02
   1 F= -.28159249E+03 E0= -.28159249E+03  d E =-.123530E-53  mag=    10.0000

 magnetization (x)
# of ion       s       p       d       f       tot
    5        0.017   0.015   3.864  -0.000   3.896
    6        0.017   0.015   3.864  -0.000   3.896
```

| Spin | Highest filled level (eV) | Lowest empty level (eV) |
| --- | --- | --- |
| 1 | 0.2293 | 2.3070 |
| 2 | 0.0028 | 1.3979 |

The gap is 1.3979 − (0.2293) = 1.1686 eV.

#### r²SCAN+U at U = 2 eV

```
DAV:  10    -0.279832893532E+03    0.39007E-04   -0.11050E-04  2190   0.108E-01    0.126E-02
DAV:  11    -0.279832880974E+03    0.12558E-04   -0.12404E-05  1305   0.319E-02
   1 F= -.27983288E+03 E0= -.27983288E+03  d E =-.187399E-11  mag=    10.0000

 magnetization (x)
# of ion       s       p       d       f       tot
    5        0.018   0.016   3.972  -0.000   4.006
    6        0.018   0.016   3.972  -0.000   4.006
```

| Spin | Highest filled level (eV) | Lowest empty level (eV) |
| --- | --- | --- |
| 1 | 0.0789 | 2.3440 |
| 2 | -0.0262 | 1.8151 |

The gap is 1.8151 − (0.0789) = 1.7362 eV.

#### r²SCAN+U at U = 4 eV

```
ENCUT = 500
LASPH = True
LMAXMIX = 6
EDIFF = 2.1e-05
ISMEAR = 0
SIGMA = 0.03
ISPIN = 2
LDAU = True
LDAUTYPE = 2
LDAUL = -1 2 -1 -1
LDAUU = 0 4 0 0
LDAUJ = 0 0 0 0
METAGGA = R2SCAN
ISTART = 0
ICHARG = 2
```

```
DAV:  18    -0.278234517789E+03   -0.24767E-04   -0.63022E-05  1935   0.122E-01    0.248E-02
DAV:  19    -0.278234504297E+03    0.13491E-04   -0.38745E-05  1635   0.606E-02
   1 F= -.27823450E+03 E0= -.27823450E+03  d E =-.243613E-17  mag=    10.0007

 magnetization (x)
# of ion       s       p       d       f       tot
    5        0.019   0.018   4.073  -0.000   4.110
    6        0.019   0.018   4.073  -0.000   4.110
```

| Spin | Highest filled level (eV) | Lowest empty level (eV) |
| --- | --- | --- |
| 1 | 0.0064 | 2.3703 |
| 2 | -0.0305 | 2.1703 |

The gap is 2.1703 − (0.0064) = 2.1639 eV.

#### r²SCAN+U at U = 6 eV

```
DAV:   8    -0.276781268690E+03   -0.38886E-05   -0.22168E-04  2520   0.211E-01    0.395E-02
DAV:   9    -0.276781251460E+03    0.17230E-04   -0.58623E-05  1845   0.139E-01
   1 F= -.27678125E+03 E0= -.27678125E+03  d E =-.970573E-86  mag=    10.0000

 magnetization (x)
# of ion       s       p       d       f       tot
    5        0.021   0.019   4.171  -0.000   4.211
    6        0.021   0.019   4.171  -0.000   4.211
```

| Spin | Highest filled level (eV) | Lowest empty level (eV) |
| --- | --- | --- |
| 1 | -0.0164 | 2.3959 |
| 2 | -0.0125 | 2.3683 |

The gap is 2.3683 − (-0.0125) = 2.3808 eV.

#### r²SCAN+U at U = 8 eV

```
DAV:   8    -0.275466937770E+03   -0.24263E-05   -0.23107E-04  2610   0.219E-01    0.457E-02
DAV:   9    -0.275466922513E+03    0.15258E-04   -0.98518E-05  2190   0.144E-01
   1 F= -.27546692E+03 E0= -.27546692E+03  d E =-.386736E-58  mag=    10.0000

 magnetization (x)
# of ion       s       p       d       f       tot
    5        0.022   0.021   4.269  -0.000   4.313
    6        0.022   0.021   4.269  -0.000   4.313
```

| Spin | Highest filled level (eV) | Lowest empty level (eV) |
| --- | --- | --- |
| 1 | 0.0086 | 2.4203 |
| 2 | 0.0103 | 2.4073 |

The gap is 2.4073 − (0.0103) = 2.3970 eV.

#### r²SCAN+U at U = 10 eV

```
DAV:   8    -0.274291903056E+03    0.40207E-04   -0.18433E-04  2415   0.193E-01    0.484E-02
DAV:   9    -0.274291912665E+03   -0.96091E-05   -0.10881E-04  2310   0.126E-01
   1 F= -.27429191E+03 E0= -.27429191E+03  d E =-.278853E-36  mag=    10.0000

 magnetization (x)
# of ion       s       p       d       f       tot
    5        0.024   0.024   4.366  -0.000   4.415
    6        0.024   0.024   4.366  -0.000   4.415
```

| Spin | Highest filled level (eV) | Lowest empty level (eV) |
| --- | --- | --- |
| 1 | 0.0322 | 2.4430 |
| 2 | 0.0330 | 2.4365 |

The gap is 2.4365 − (0.0330) = 2.4035 eV.

#### HSE06

```
ENCUT = 500
LASPH = True
LMAXMIX = 6
EDIFF = 8.4e-05
ISMEAR = 0
SIGMA = 0.03
ISPIN = 2
GGA = PE
LHFCALC = True
HFSCREEN = 0.20787
ISTART = 1
ICHARG = 0
```

```
DAV:   6    -0.985232784918E+02   -0.89119E-05   -0.11099E-03  2820   0.517E-01    0.359E-01
DAV:   7    -0.985233531292E+02   -0.74637E-04   -0.24922E-04  1932   0.141E-01
   1 F= -.98523353E+02 E0= -.98523353E+02  d E =-.240438E-20  mag=    10.0000

 magnetization (x)
# of ion       s       p       d       f       tot
    5        0.013   0.019   3.993  -0.000   4.025
    6        0.013   0.019   3.993  -0.000   4.025
```

| Spin | Highest filled level (eV) | Lowest empty level (eV) |
| --- | --- | --- |
| 1 | -0.3929 | 2.5970 |
| 2 | -0.4064 | 2.0815 |

The gap is 2.0815 − (-0.3929) = 2.4744 eV.

#### Matching

HSE06's gap is 2.4744 eV, and the scan's gaps run from 1.1686 to 2.4035 eV. No two neighbouring runs with a gap and HSE06's spin state lie on either side of it, so the gap fixes no U.

The gap reaches half of HSE06's at U = 0 + 2 × (1.2372 − 1.1686) / (1.7362 − 1.1686) = 0.24 eV. No shell that gets a U is given a lower one, so that the crystal stays clearly an insulator, as it is in HSE06.

Fe's mean moment is 3.9930 μB in HSE06, and 3.9720 and 4.0730 at U = 2 and 4 eV. So U = 2 + 2 × (3.9930 − 3.9720) / (4.0730 − 3.9720) = 2.42 eV. Atom by atom the same working gives 2.42, 2.42, and those that match have a standard deviation of 0.00 eV. The moment changes by 0.0505 μB per eV there, so its last printed digit is worth 0.02 eV. In quadrature these give ± 0.02 eV, which is numerical only.

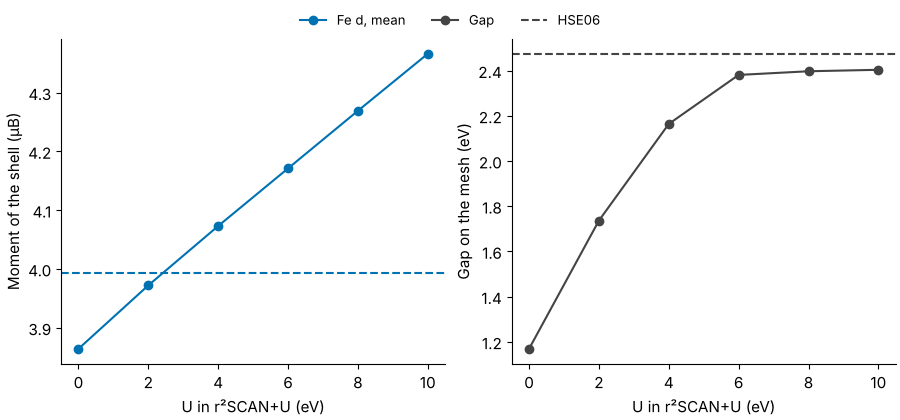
The open shell's moment (left) and the gap (right) in r²SCAN+U against U. The dashed lines are HSE06's values on the same cell and k-mesh.

### Linear response

The exact energy is straight between whole numbers of electrons, and a semilocal functional's is curved. DFT+U assumes that the same should hold for one shell. Linear response measures that curvature. The levels of one atom's shell are lowered by a small amount α, and the shell's electrons N are counted. With the density held the answer is χ₀ = dN/dα, which comes from the orbitals mixing anew, and in a metal also from their refilling. Once the density is self-consistent it is χ, which the electrons' repulsion has made smaller. Then U = 1/χ − 1/χ₀. In VASP the shift is LDAUTYPE = 3, whose LDAUU and LDAUJ lower the two spins' levels. It can't be joined with a U, so the state that answers is plain r²SCAN's. A meta-GGA's potential depends on the kinetic-energy density too, so that is held along with the density. The occupation matrices are held with them, which is why the bare count is read from the table of charges. Only the shifted atom's own answer is inverted, and not the matrix over all sites.

#### Fe (atom 5), in a cell of 21 atoms

The cell is the primitive one, which puts the shifted atom's nearest image 6.52 Å away, and the k-mesh is 3×3×2. The shifted atom is made a species of its own, so these outputs number the ions anew, with it as ion 1. Of the other Fe, ion 21 lies 3.93 Å from it.

The main lines of the ground state's input and its cycles, both from its last start if it needed several, the shell's occupation matrix for each spin, and the charges and moments:

```
ENCUT = 500
LASPH = True
LMAXMIX = 6
EDIFF = 4.2e-07
ISMEAR = 0
SIGMA = 0.03
ISPIN = 2
METAGGA = R2SCAN
LDAU = True
LDAUTYPE = 3
LDAUL = 2 -1 -1 -1 2
LDAUU = 0 0 0 0 0
LDAUJ = 0 0 0 0 0
ISTART = 0
ICHARG = 2
```

```
       N       E                     dE             d eps       ncg     rms          rms(c)
DAV:   1     0.154962384687E+04    0.15496E+04   -0.68864E+04  8127   0.388E+03
DAV:   2    -0.101878624816E+02   -0.15598E+04   -0.14707E+04  7935   0.118E+03
DAV:   3    -0.303701145140E+03   -0.29351E+03   -0.28363E+03  8049   0.325E+02
DAV:   4    -0.335225053583E+03   -0.31524E+02   -0.31079E+02  8160   0.114E+02
DAV:   5    -0.337510365287E+03   -0.22853E+01   -0.22543E+01  8007   0.333E+01
DAV:   6    -0.337760396909E+03   -0.25003E+00   -0.24698E+00  8151   0.121E+01    0.397E+01
DAV:   7    -0.281762670900E+03    0.55998E+02   -0.74004E+01  7206   0.142E+02    0.156E+01
DAV:   8    -0.282265382333E+03   -0.50271E+00   -0.95550E+00  7890   0.324E+01    0.137E+01
DAV:   9    -0.281870138665E+03    0.39524E+00   -0.13359E+00  7485   0.156E+01    0.103E+01
DAV:  10    -0.281590208403E+03    0.27993E+00   -0.32712E+00  6909   0.262E+01    0.323E+00
DAV:  11    -0.281652830751E+03   -0.62622E-01   -0.50605E-01  7314   0.909E+00    0.216E+00
DAV:  12    -0.281654623253E+03   -0.17925E-02   -0.28464E-02  7818   0.153E+00    0.207E+00
DAV:  13    -0.281652546077E+03    0.20772E-02   -0.54571E-03  7719   0.124E+00    0.142E+00
DAV:  14    -0.281649498058E+03    0.30480E-02   -0.13380E-02  7530   0.167E+00    0.566E-01
DAV:  15    -0.281650381225E+03   -0.88317E-03   -0.62509E-03  7512   0.821E-01    0.369E-01
DAV:  16    -0.281650913665E+03   -0.53244E-03   -0.72485E-04  7944   0.594E-01    0.247E-01
DAV:  17    -0.281651118252E+03   -0.20459E-03   -0.57978E-04  7305   0.181E-01    0.141E-01
DAV:  18    -0.281651255357E+03   -0.13710E-03   -0.29773E-04  7692   0.112E-01    0.584E-02
DAV:  19    -0.281651299534E+03   -0.44178E-04   -0.59089E-05  7692   0.737E-02    0.245E-02
DAV:  20    -0.281651300865E+03   -0.13304E-05   -0.12995E-05  7368   0.317E-02    0.939E-03
DAV:  21    -0.281651300282E+03    0.58245E-06   -0.37224E-06  5262   0.353E-02    0.754E-03
DAV:  22    -0.281651300790E+03   -0.50795E-06   -0.15949E-06  4029   0.170E-02    0.215E-03
DAV:  23    -0.281651301709E+03   -0.91920E-06   -0.10063E-06  3651   0.974E-03    0.231E-03
DAV:  24    -0.281651302121E+03   -0.41179E-06   -0.19227E-07  3255   0.881E-03
   1 F= -.28165130E+03 E0= -.28165130E+03  d E =-.359493E-29  mag=    10.0000
```

```
spin component  1
  0.9346  0.0080 -0.0000  0.0000 -0.0000
  0.0080  0.9405 -0.0000  0.0000  0.0000
 -0.0000 -0.0000  0.9295  0.0007 -0.0001
  0.0000  0.0000  0.0007  0.9407 -0.0081
 -0.0000  0.0000 -0.0001 -0.0081  0.9352
spin component  2
  0.1424  0.0957 -0.0000  0.0000 -0.0000
  0.0957  0.2273 -0.0000  0.0000  0.0000
 -0.0000 -0.0000  0.0767  0.0132 -0.0009
  0.0000  0.0000  0.0132  0.2154 -0.0973
 -0.0000  0.0000 -0.0009 -0.0973  0.1463
```

```
 total charge
# of ion       s       p       d       f       tot
    1        2.137   6.331   5.467   0.007  13.943
   21        2.137   6.331   5.467   0.007  13.943

 magnetization (x)
# of ion       s       p       d       f       tot
    1        0.017   0.015   3.864  -0.000   3.895
   21        0.017   0.015   3.864  -0.000   3.895
```

The two traces add to 4.6805 + 0.8081 = 5.4886 d electrons. The table of charges is a slightly different projection, and has 5.467. A run with the density held has this input, and a self-consistent one ICHARG = 1 in place of 11:

```
ENCUT = 500
LASPH = True
LMAXMIX = 6
EDIFF = 4.2e-07
ISMEAR = 0
SIGMA = 0.03
ISPIN = 2
METAGGA = R2SCAN
LDAU = True
LDAUTYPE = 3
LDAUL = 2 -1 -1 -1 2
LDAUU = 0.2 0.0 0.0 0.0 0.0
LDAUJ = 0.2 0.0 0.0 0.0 0.0
ISTART = 1
ICHARG = 11
```

With the density held, and LDAUU = 0 and LDAUJ = 0, which should give back the ground state:

```
DAV:   5    -0.281651302069E+03   -0.62009E-08   -0.60725E-08  2787   0.416E-03
DAV:   6    -0.281651302074E+03   -0.49586E-08   -0.50875E-08  2742   0.400E-03
   1 F= -.28165130E+03 E0= -.28165130E+03  d E =-.162013E-16  mag=    10.0000

 total charge
# of ion       s       p       d       f       tot
    1        2.137   6.331   5.467   0.007  13.943
   21        2.137   6.331   5.467   0.007  13.943

 magnetization (x)
# of ion       s       p       d       f       tot
    1        0.017   0.015   3.864  -0.000   3.895
   21        0.017   0.015   3.864  -0.000   3.895
```

With the density held, and LDAUU = 0.2 and LDAUJ = 0.2:

```
DAV:   5    -0.282755676380E+03   -0.47998E-07   -0.47768E-07  2796   0.108E-02
DAV:   6    -0.282755676407E+03   -0.27509E-07   -0.27512E-07  2769   0.829E-03
   1 F= -.28275568E+03 E0= -.28275568E+03  d E =-.107234E-18  mag=    10.0000

 total charge
# of ion       s       p       d       f       tot
    1        2.137   6.331   5.535   0.007  14.010
   21        2.137   6.331   5.467   0.007  13.943

 magnetization (x)
# of ion       s       p       d       f       tot
    1        0.017   0.015   3.806  -0.000   3.837
   21        0.017   0.015   3.864  -0.000   3.895
```

With the density held, and LDAUU = -0.2 and LDAUJ = -0.2:

```
DAV:   5    -0.280559899893E+03   -0.45895E-07   -0.45810E-07  2796   0.106E-02
DAV:   6    -0.280559899918E+03   -0.25575E-07   -0.25677E-07  2742   0.823E-03
   1 F= -.28055990E+03 E0= -.28055990E+03  d E =-.367227E-14  mag=    10.0000

 total charge
# of ion       s       p       d       f       tot
    1        2.137   6.331   5.405   0.008  13.881
   21        2.137   6.331   5.467   0.008  13.943

 magnetization (x)
# of ion       s       p       d       f       tot
    1        0.017   0.015   3.915  -0.000   3.947
   21        0.017   0.015   3.864  -0.000   3.895
```

Self-consistent, with LDAUU = 0.2 and LDAUJ = 0.2:

```
DAV:  10    -0.282750737610E+03    0.12181E-05   -0.31572E-07  3219   0.749E-03    0.733E-04
DAV:  11    -0.282750737993E+03   -0.38285E-06   -0.20867E-07  3075   0.101E-02
   1 F= -.28275074E+03 E0= -.28275074E+03  d E =-.781068E-14  mag=    10.0000

spin component  1
  0.9346  0.0080 -0.0000  0.0000 -0.0000
  0.0080  0.9405 -0.0000  0.0000  0.0000
 -0.0000 -0.0000  0.9296  0.0007 -0.0001
  0.0000  0.0000  0.0007  0.9407 -0.0080
 -0.0000  0.0000 -0.0001 -0.0080  0.9352
spin component  2
  0.1455  0.0971 -0.0000  0.0000 -0.0000
  0.0971  0.2317 -0.0000  0.0000  0.0000
 -0.0000 -0.0000  0.0786  0.0135 -0.0009
  0.0000  0.0000  0.0135  0.2196 -0.0990
 -0.0000  0.0000 -0.0009 -0.0990  0.1493
```

The traces are 4.6806 + 0.8247 = 5.5053.

Self-consistent, with LDAUU = -0.2 and LDAUJ = -0.2:

```
DAV:   9    -0.280555228180E+03   -0.13077E-05   -0.60725E-07  3561   0.133E-02    0.147E-03
DAV:  10    -0.280555228523E+03   -0.34252E-06   -0.25410E-07  3201   0.937E-03
   1 F= -.28055523E+03 E0= -.28055523E+03  d E =-.128136E-11  mag=    10.0000

spin component  1
  0.9345  0.0080 -0.0000  0.0000 -0.0000
  0.0080  0.9405 -0.0000  0.0000  0.0000
 -0.0000 -0.0000  0.9294  0.0007 -0.0001
  0.0000  0.0000  0.0007  0.9406 -0.0081
 -0.0000  0.0000 -0.0001 -0.0081  0.9351
spin component  2
  0.1394  0.0943 -0.0000  0.0000 -0.0000
  0.0943  0.2228 -0.0000  0.0000  0.0000
 -0.0000 -0.0000  0.0749  0.0130 -0.0010
  0.0000  0.0000  0.0130  0.2112 -0.0956
 -0.0000  0.0000 -0.0010 -0.0956  0.1432
```

The traces are 4.6801 + 0.7915 = 5.4716.

With the density held, and LDAUU = 0.1 and LDAUJ = 0.1:

```
DAV:   5    -0.282201790053E+03   -0.34614E-07   -0.34802E-07  2760   0.887E-03
DAV:   6    -0.282201790075E+03   -0.22512E-07   -0.22518E-07  2742   0.759E-03
   1 F= -.28220179E+03 E0= -.28220179E+03  d E =-.125390E-17  mag=    10.0000

 total charge
# of ion       s       p       d       f       tot
    1        2.137   6.331   5.500   0.007  13.976
   21        2.137   6.331   5.467   0.007  13.943

 magnetization (x)
# of ion       s       p       d       f       tot
    1        0.017   0.015   3.836  -0.000   3.867
   21        0.017   0.015   3.864  -0.000   3.895
```

With the density held, and LDAUU = -0.1 and LDAUJ = -0.1:

```
DAV:   5    -0.281104053996E+03   -0.37187E-07   -0.37173E-07  2787   0.878E-03
DAV:   6    -0.281104054020E+03   -0.23863E-07   -0.23844E-07  2742   0.790E-03
   1 F= -.28110405E+03 E0= -.28110405E+03  d E =-.233459E-15  mag=    10.0000

 total charge
# of ion       s       p       d       f       tot
    1        2.137   6.331   5.436   0.008  13.911
   21        2.137   6.331   5.467   0.008  13.943

 magnetization (x)
# of ion       s       p       d       f       tot
    1        0.017   0.015   3.890  -0.000   3.922
   21        0.017   0.015   3.864  -0.000   3.895
```

Self-consistent, with LDAUU = 0.1 and LDAUJ = 0.1:

```
DAV:   9    -0.282200599100E+03    0.75384E-06   -0.18123E-07  3102   0.803E-03    0.713E-04
DAV:  10    -0.282200598967E+03    0.13289E-06   -0.12019E-07  2895   0.579E-03
   1 F= -.28220060E+03 E0= -.28220060E+03  d E =-.309747E-14  mag=    10.0000

spin component  1
  0.9346  0.0080 -0.0000  0.0000 -0.0000
  0.0080  0.9405 -0.0000  0.0000  0.0000
 -0.0000 -0.0000  0.9295  0.0007 -0.0001
  0.0000  0.0000  0.0007  0.9407 -0.0081
 -0.0000  0.0000 -0.0001 -0.0081  0.9352
spin component  2
  0.1440  0.0964 -0.0000  0.0000 -0.0000
  0.0964  0.2295 -0.0000  0.0000  0.0000
 -0.0000 -0.0000  0.0777  0.0134 -0.0009
  0.0000  0.0000  0.0134  0.2175 -0.0981
 -0.0000  0.0000 -0.0009 -0.0981  0.1478
```

The traces are 4.6805 + 0.8165 = 5.4970.

Self-consistent, with LDAUU = -0.1 and LDAUJ = -0.1:

```
DAV:   9    -0.281102845858E+03   -0.78874E-06   -0.25511E-07  3156   0.847E-03    0.808E-04
DAV:  10    -0.281102846140E+03   -0.28182E-06   -0.11971E-07  2886   0.606E-03
   1 F= -.28110285E+03 E0= -.28110285E+03  d E =-.767857E-13  mag=    10.0000

spin component  1
  0.9346  0.0080 -0.0000  0.0000 -0.0000
  0.0080  0.9405 -0.0000  0.0000  0.0000
 -0.0000 -0.0000  0.9295  0.0007 -0.0001
  0.0000  0.0000  0.0007  0.9406 -0.0081
 -0.0000  0.0000 -0.0001 -0.0081  0.9351
spin component  2
  0.1409  0.0950 -0.0000  0.0000 -0.0000
  0.0950  0.2250 -0.0000  0.0000  0.0000
 -0.0000 -0.0000  0.0758  0.0131 -0.0009
  0.0000  0.0000  0.0131  0.2133 -0.0964
 -0.0000  0.0000 -0.0009 -0.0964  0.1447
```

The traces are 4.6803 + 0.7997 = 5.4800.

With the density held, and LDAUU = 0.2 and LDAUJ = -0.2:

```
DAV:   5    -0.282432052360E+03   -0.47830E-07   -0.47786E-07  2814   0.107E-02
DAV:   6    -0.282432052387E+03   -0.27054E-07   -0.27185E-07  2769   0.830E-03
   1 F= -.28243205E+03 E0= -.28243205E+03  d E =-.713948E-19  mag=    10.0000

 total charge
# of ion       s       p       d       f       tot
    1        2.137   6.331   5.415   0.008  13.891
   21        2.137   6.331   5.467   0.008  13.943

 magnetization (x)
# of ion       s       p       d       f       tot
    1        0.017   0.015   3.925  -0.000   3.957
   21        0.017   0.015   3.864  -0.000   3.895
```

With the density held, and LDAUU = -0.2 and LDAUJ = 0.2:

```
DAV:   5    -0.280883523912E+03   -0.45635E-07   -0.45792E-07  2778   0.106E-02
DAV:   6    -0.280883523938E+03   -0.26226E-07   -0.26004E-07  2742   0.821E-03
   1 F= -.28088352E+03 E0= -.28088352E+03  d E =-.516288E-14  mag=    10.0000

 total charge
# of ion       s       p       d       f       tot
    1        2.137   6.331   5.525   0.007  14.001
   21        2.137   6.331   5.467   0.007  13.943

 magnetization (x)
# of ion       s       p       d       f       tot
    1        0.017   0.015   3.796  -0.000   3.828
   21        0.017   0.015   3.864  -0.000   3.896
```

Self-consistent, with LDAUU = 0.2 and LDAUJ = -0.2:

```
DAV:  15    -0.282429151760E+03    0.95510E-06   -0.27895E-07  3084   0.106E-02    0.778E-04
DAV:  16    -0.282429151652E+03    0.10792E-06   -0.37351E-07  2913   0.876E-03
   1 F= -.28242915E+03 E0= -.28242915E+03  d E =-.142783E-12  mag=    10.0000

spin component  1
  0.9365  0.0078 -0.0000  0.0000 -0.0000
  0.0078  0.9423 -0.0000  0.0000  0.0000
 -0.0000 -0.0000  0.9315  0.0007 -0.0001
  0.0000  0.0000  0.0007  0.9424 -0.0079
 -0.0000  0.0000 -0.0001 -0.0079  0.9370
spin component  2
  0.1378  0.0935 -0.0000  0.0000 -0.0000
  0.0935  0.2204 -0.0000  0.0000  0.0000
 -0.0000 -0.0000  0.0739  0.0128 -0.0010
  0.0000  0.0000  0.0128  0.2089 -0.0946
 -0.0000  0.0000 -0.0010 -0.0946  0.1415
```

The traces are 4.6897 + 0.7825 = 5.4722.

Self-consistent, with LDAUU = -0.2 and LDAUJ = 0.2:

```
DAV:  13    -0.280880519834E+03    0.29482E-05   -0.12968E-06  4299   0.103E-02    0.151E-03
DAV:  14    -0.280880519841E+03   -0.70395E-08   -0.23678E-07  3174   0.961E-03
   1 F= -.28088052E+03 E0= -.28088052E+03  d E =-.842718E-23  mag=    10.0000

spin component  1
  0.9326  0.0082 -0.0000  0.0000 -0.0000
  0.0082  0.9387 -0.0000  0.0000  0.0000
 -0.0000 -0.0000  0.9274  0.0007 -0.0001
  0.0000  0.0000  0.0007  0.9388 -0.0083
 -0.0000  0.0000 -0.0001 -0.0083  0.9332
spin component  2
  0.1473  0.0979 -0.0000  0.0000 -0.0000
  0.0979  0.2343 -0.0000  0.0000  0.0000
 -0.0000 -0.0000  0.0797  0.0137 -0.0008
  0.0000  0.0000  0.0137  0.2220 -0.0999
 -0.0000  0.0000 -0.0008 -0.0999  0.1511
```

The traces are 4.6707 + 0.8344 = 5.5051.

For shifts of ±0.2 eV, χ₀ = (5.535 − 5.405) / 0.4 = 0.32500 and χ = (5.5053 − 5.4716) / 0.4 = 0.08425 electrons per eV. So U = 1/χ − 1/χ₀ = 11.87 − 3.08 = 8.79 eV, which the rounding of the printed numbers leaves uncertain by 0.05.

The energy falls by Nα + χα²/2, so the last cycles' energies give the same quantities by another road: χ₀ = (2 × (-281.6513021) − (-282.7556764) − (-280.5598999)) / 0.2² = 0.32430, and χ = (2 × (-281.6513021) − (-282.7507380) − (-280.5552285)) / 0.2² = 0.08406. From these U = 8.81 eV.

For shifts of ±0.1 eV, χ₀ = (5.500 − 5.436) / 0.2 = 0.32000 and χ = (5.4970 − 5.4800) / 0.2 = 0.08500 electrons per eV. So U = 1/χ − 1/χ₀ = 11.76 − 3.12 = 8.64 eV, which the rounding of the printed numbers leaves uncertain by 0.09.

The energy falls by Nα + χα²/2, so the last cycles' energies give the same quantities by another road: χ₀ = (2 × (-281.6513021) − (-282.2017901) − (-281.1040540)) / 0.1² = 0.32399, and χ = (2 × (-281.6513021) − (-282.2005990) − (-281.1028461)) / 0.1² = 0.08409. From these U = 8.81 eV.

For Hund's J the two spins are counted apart. With the density held they are half the sum and half the difference of the charge and the moment.

| Run | Lowering of ↑ (eV) | Of ↓ (eV) | ↑ electrons | ↓ electrons |
| --- | --- | --- | --- | --- |
| bare | 0.2 | 0.2 | 4.6705 | 0.8645 |
| bare | -0.2 | -0.2 | 4.6600 | 0.7450 |
| bare | 0.2 | -0.2 | 4.6700 | 0.7450 |
| bare | -0.2 | 0.2 | 4.6605 | 0.8645 |
| screened | 0.2 | 0.2 | 4.6806 | 0.8247 |
| screened | -0.2 | -0.2 | 4.6801 | 0.7915 |
| screened | 0.2 | -0.2 | 4.6897 | 0.7825 |
| screened | -0.2 | 0.2 | 4.6707 | 0.8344 |

Half the sum of the two kinds of shift's slopes is the answer to ↑ alone, and half their difference that to ↓ alone. With a row for each spin that answers and a column for each that is shifted, χ₀ = [[0.0250, 0.0013], [0.0000, 0.2988]] and χ = [[0.0244, -0.0231], [-0.0234, 0.1064]]. Then f = χ⁻¹ − χ₀⁻¹ = [[11.83, 11.43], [11.39, 8.53]] eV, and J = (f↑↓ + f↓↑ − f↑↑ − f↓↓) / 4 = 0.62 eV. With no numerical error f↑↓ and f↓↑ would be equal. That formula weighs the two spins equally. Under opposite shifts they really change by a = 0.0475 and b = -0.1298 per eV, and with those weights J = −((f↑↑ − f↓↑)a + (f↑↓ − f↓↓)b) / (2(a − b)) = 1.00 eV. The latter is the one quoted, and moving the printed numbers at random by their rounding moves it by 0.115 eV.

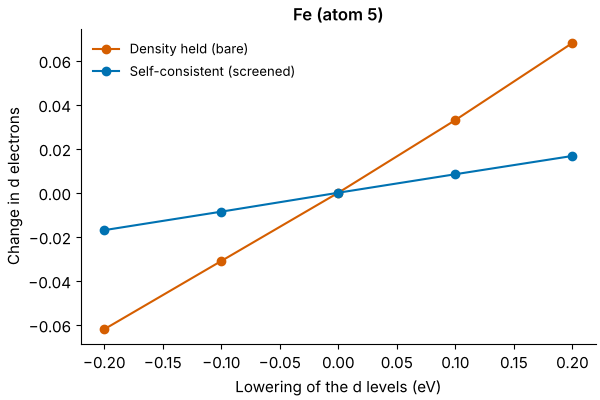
The electrons that one atom's shell gains as its levels are lowered, in the cell of 21 atoms. U is the inverse slope of the screened line less that of the bare one.

#### Results of the linear response

Fe (atom 5) has U = 8.79 eV in the cell of 21 atoms, from the counts. Its errors are 0.05 eV from the printed digits, 0.02 eV from the difference between counts and energies, 0.01 eV from halving the shift (by the energies), or 0.05 eV in quadrature. Its J is 1.00 ± 0.41 eV, with 0.12 from the printed digits, 0.39 from the weighting of the spins.

### The U that is adopted

All of this crystal's polymorphs share one U for each element, so that their results can be compared. It was fixed on polymorph S90, and is rounded to 0.1 eV. Fe takes the U that matches HSE06's moment, since a d shell's sharing of electrons with its neighbours sets bond lengths and magnetic couplings.

| Element | U (eV) | Fixed by |
| --- | --- | --- |
| Fe | 2.2 | HSE06's moment |

That U was fixed without the runs above, on state S90 of polymorph S90, which gave this scan.

| Functional | Fe d, mean (μB) | Gap (eV) |
| --- | --- | --- |
| r²SCAN+U, U = 0 eV | 3.750 | 1.573 |
| r²SCAN+U, U = 2 eV | 3.885 | 2.005 |
| r²SCAN+U, U = 4 eV | 4.011 | 2.162 |
| r²SCAN+U, U = 6 eV | 4.131 | 2.213 |
| r²SCAN+U, U = 8 eV | 4.242 | 2.237 |
| r²SCAN+U, U = 10 eV | 4.346 | 2.253 |
| HSE06 | 3.899 | 2.782 |

#### Matching, in state S90

HSE06's gap is 2.7817 eV, and the scan's gaps run from 1.5728 to 2.2526 eV. No two neighbouring runs with a gap and HSE06's spin state lie on either side of it, so the gap fixes no U.

Fe's mean moment is 3.8990 μB in HSE06, and 3.8850 and 4.0110 at U = 2 and 4 eV. So U = 2 + 2 × (3.8990 − 3.8850) / (4.0110 − 3.8850) = 2.22 eV. Atom by atom the same working gives 2.22, 2.22, and those that match have a standard deviation of 0.00 eV. The moment changes by 0.0630 μB per eV there, so its last printed digit is worth 0.02 eV. In quadrature these give ± 0.02 eV, which is numerical only.

### Wall times of this state's scan and responses

```
VASP, r²SCAN+U at U = 4 eV, begun from free atoms: 21 atoms, 2×2×1 k-mesh, 78 s with any restarts, on 60 CPU cores (Intel(R) Xeon(R) Processor)
VASP, r²SCAN+U at U = 2 eV, begun from another U's orbitals: 21 atoms, 2×2×1 k-mesh, 50 s with any restarts, on 60 CPU cores (Intel(R) Xeon(R) Processor)
VASP, r²SCAN+U at U = 0 eV, begun from another U's orbitals: 21 atoms, 2×2×1 k-mesh, 52 s with any restarts, on 60 CPU cores (Intel(R) Xeon(R) Processor)
VASP, r²SCAN+U at U = 6 eV, begun from another U's orbitals: 21 atoms, 2×2×1 k-mesh, 47 s with any restarts, on 60 CPU cores (Intel(R) Xeon(R) Processor)
VASP, r²SCAN+U at U = 8 eV, begun from another U's orbitals: 21 atoms, 2×2×1 k-mesh, 48 s with any restarts, on 60 CPU cores (Intel(R) Xeon(R) Processor)
VASP, r²SCAN+U at U = 10 eV, begun from another U's orbitals: 21 atoms, 2×2×1 k-mesh, 51 s with any restarts, on 60 CPU cores (Intel(R) Xeon(R) Processor)
VASP, HSE06, begun from r²SCAN+U's orbitals: 21 atoms, 2×2×1 k-mesh, 232 s with any restarts, on 48 CPU cores (Intel(R) Xeon(R) Processor)
VASP, r²SCAN's ground state, from free atoms: 21 atoms, 3×3×2 k-mesh, 196 s with any restarts, on 60 CPU cores (Intel(R) Xeon(R) Processor)
VASP, r²SCAN, with the density held, after a shift of 0 eV on atom 5: 21 atoms, 3×3×2 k-mesh, 28 s with any restarts, on 60 CPU cores (Intel(R) Xeon(R) Processor)
VASP, r²SCAN, with the density held, after a shift of 0.2 eV on atom 5: 21 atoms, 3×3×2 k-mesh, 34 s with any restarts, on 60 CPU cores (Intel(R) Xeon(R) Processor)
VASP, r²SCAN, with the density held, after a shift of -0.2 eV on atom 5: 21 atoms, 3×3×2 k-mesh, 34 s with any restarts, on 60 CPU cores (Intel(R) Xeon(R) Processor)
VASP, r²SCAN, self-consistent, after a shift of 0.2 eV on atom 5: 21 atoms, 3×3×2 k-mesh, 81 s with any restarts, on 60 CPU cores (Intel(R) Xeon(R) Processor)
VASP, r²SCAN, self-consistent, after a shift of -0.2 eV on atom 5: 21 atoms, 3×3×2 k-mesh, 69 s with any restarts, on 60 CPU cores (Intel(R) Xeon(R) Processor)
VASP, r²SCAN, with the density held, after a shift of 0.1 eV on atom 5: 21 atoms, 3×3×2 k-mesh, 28 s with any restarts, on 60 CPU cores (Intel(R) Xeon(R) Processor)
VASP, r²SCAN, with the density held, after a shift of -0.1 eV on atom 5: 21 atoms, 3×3×2 k-mesh, 29 s with any restarts, on 60 CPU cores (Intel(R) Xeon(R) Processor)
VASP, r²SCAN, self-consistent, after a shift of 0.1 eV on atom 5: 21 atoms, 3×3×2 k-mesh, 67 s with any restarts, on 60 CPU cores (Intel(R) Xeon(R) Processor)
VASP, r²SCAN, self-consistent, after a shift of -0.1 eV on atom 5: 21 atoms, 3×3×2 k-mesh, 61 s with any restarts, on 60 CPU cores (Intel(R) Xeon(R) Processor)
VASP, r²SCAN, with the density held, after opposite shifts of 0.2 eV on atom 5: 21 atoms, 3×3×2 k-mesh, 33 s with any restarts, on 60 CPU cores (Intel(R) Xeon(R) Processor)
VASP, r²SCAN, with the density held, after opposite shifts of -0.2 eV on atom 5: 21 atoms, 3×3×2 k-mesh, 27 s with any restarts, on 60 CPU cores (Intel(R) Xeon(R) Processor)
VASP, r²SCAN, self-consistent, after opposite shifts of 0.2 eV on atom 5: 21 atoms, 3×3×2 k-mesh, 108 s with any restarts, on 60 CPU cores (Intel(R) Xeon(R) Processor)
VASP, r²SCAN, self-consistent, after opposite shifts of -0.2 eV on atom 5: 21 atoms, 3×3×2 k-mesh, 97 s with any restarts, on 60 CPU cores (Intel(R) Xeon(R) Processor)
```

### Limits

The open shells' moments start parallel. That need not be the lowest spin order, so gaps in another order or on another k-mesh will differ. There is no spin–orbit coupling, and the atoms are held where r²SCAN+rVV10 put them. The runs leave out rVV10. A U belongs to the projectors on which it acts, here those of VASP's Fe_sv_GW, and doesn't carry over to another code or another PAW file. Only the atoms named were shifted. Any other kind of site may answer differently, which the errors leave out. A matched U is a fit to HSE06, and the linear response's is a curvature of r²SCAN's energy, so the two need not agree, and neither's error covers their difference. The response is from one cell only, whose size is untested, for Fe (atom 5). The adopted U was fixed earlier, on state S90 of polymorph S90, and can differ from this state's.

## Charges and bonding of Li4Fe2SnBr14 in polymorph F3

Values are for ordering S18 (C2/m) alone. It stands for 100% of this polymorph's weight at 300 K, which includes any orderings that have no DFT of their own.

Bader's analysis divides space at the surfaces across which the electron density has no gradient, so that each nucleus has a basin. The basins were found in the density of all electrons, rebuilt from the projector-augmented waves, with the weights of Yu and Trinkle in critic2. The smooth valence density was then added up in them, since a grid can't resolve the cusps at the nuclei.

The cell has 21 atoms, and these vectors in Å, which fix the axes x, y and z and all fractional coordinates: a₁ = (6.5201, 0.0000, 0.0396); a₂ = (-2.1068, 0.0000, 6.2455); a₃ = (3.2600, -13.3562, 0.0198). The density is that of r²SCAN+rVV10 in VASP at 600 eV, on a 4×4×2 mesh of k-points, and is tabulated on a grid of 120×120×240 points. A Hubbard U − J of 2.2 eV on the d shell of Fe is added, as calculated in VASP for this composition, chosen within the range tried to match HSE06's moment, and the structure is kept as it was relaxed, without a U and with the relaxation's own spins. The spins are in the lowest collinear order that was found for a cell of 21 atoms, with all parallel.

```
       N       E                     dE             d eps       ncg     rms          rms(c)
DAV:   1     0.144294400192E+04    0.14429E+04   -0.78065E+04 13860   0.419E+03
DAV:   2    -0.954680777128E+02   -0.15384E+04   -0.14551E+04 13455   0.109E+03
DAV:   3    -0.319348873676E+03   -0.22388E+03   -0.22103E+03 14265   0.234E+02
DAV:   4    -0.327947262930E+03   -0.85984E+01   -0.85564E+01 11445   0.381E+01
DAV:   5    -0.328471980472E+03   -0.52472E+00   -0.52315E+00 13500   0.170E+01
DAV:   6    -0.328488478053E+03   -0.16498E-01   -0.16441E-01  9465   0.161E+00    0.395E+01
DAV:   7    -0.275700498496E+03    0.52788E+02   -0.87555E+01 12570   0.158E+02    0.152E+01
DAV:   8    -0.275892977113E+03   -0.19248E+00   -0.84529E+00 13515   0.372E+01    0.141E+01
DAV:   9    -0.275620845096E+03    0.27213E+00   -0.90426E-01 12585   0.907E+00    0.121E+01
DAV:  10    -0.275276300729E+03    0.34454E+00   -0.31771E+00 12015   0.299E+01    0.384E+00
DAV:  11    -0.275367267294E+03   -0.90967E-01   -0.42296E-01 11385   0.482E+00    0.219E+00
DAV:  12    -0.275365809779E+03    0.14575E-02   -0.27368E-02 13200   0.203E+00    0.170E+00
DAV:  13    -0.275353906622E+03    0.11903E-01   -0.60248E-02 11715   0.368E+00    0.592E-01
DAV:  14    -0.275356943035E+03   -0.30364E-02   -0.21946E-02 12255   0.231E+00    0.275E-01
DAV:  15    -0.275356781166E+03    0.16187E-03   -0.22335E-03 12825   0.648E-01    0.166E-01
DAV:  16    -0.275356894750E+03   -0.11358E-03   -0.70982E-04 13320   0.550E-01    0.108E-01
DAV:  17    -0.275356953634E+03   -0.58884E-04   -0.19336E-04 12270   0.134E-01    0.489E-02
DAV:  18    -0.275356972161E+03   -0.18527E-04   -0.63060E-05 11400   0.998E-02    0.275E-02
DAV:  19    -0.275356985754E+03   -0.13593E-04   -0.11604E-05  6360   0.440E-02    0.115E-02
DAV:  20    -0.275356981132E+03    0.46218E-05   -0.11636E-05  7125   0.454E-02
   1 F= -.27535698E+03 E0= -.27535698E+03  d E =-.190673E-11  mag=    10.0000
```

This is critic2's table, with the atoms in order of atomic number. Volumes are in bohr³, each of 0.14818 Å³. The last column has the valence electrons in each basin, and the columns cp, ncp and mult, which label the sites, aren't used. Nor are Pop and Lap, the sums of the whole density and its Laplacian, which the cusps spoil.

```
* Integrated atomic properties
# Integrable properties 1 to 4
# Id   cp   ncp   Name  Z   mult     Volume            Pop             Lap          electrons
  1    1    1      Li   3   --   2.57418300E+01  2.09370901E+00 -6.23833738E+00  2.09321076E+00
  2    2    2      Li   3   --   2.53646906E+01  2.09509360E+00 -2.78035891E+00  2.09510062E+00
  3    3    2      Li   3   --   2.53646906E+01  2.09509360E+00 -2.78035891E+00  2.09510062E+00
  4    4    1      Li   3   --   2.57418300E+01  2.09370901E+00 -6.23833713E+00  2.09321076E+00
  5    5    3      Fe   26  --   6.97955739E+01  2.54952398E+01  2.66173695E+00  1.45084777E+01
  6    6    3      Fe   26  --   6.97955739E+01  2.54952398E+01  2.66173695E+00  1.45084777E+01
  7    7    4      Br   35  --   2.44101420E+02  3.66702358E+01 -1.85772241E+00  7.60487369E+00
  8    8    4      Br   35  --   2.44101420E+02  3.66702358E+01 -1.85772217E+00  7.60487369E+00
  9    9    4      Br   35  --   2.43799290E+02  3.66879485E+01  5.31502485E-01  7.60329391E+00
  10   10   5      Br   35  --   2.25958981E+02  3.41671268E+01 -3.18138138E+00  7.57892131E+00
  11   11   5      Br   35  --   2.26195713E+02  3.43037397E+01 -8.05186736E-01  7.58003026E+00
  12   12   6      Br   35  --   2.45146914E+02  3.71700393E+01  5.53830671E+00  7.62055816E+00
  13   13   6      Br   35  --   2.44963313E+02  3.64533755E+01  1.39542155E+00  7.61985718E+00
  14   14   7      Br   35  --   2.38695260E+02  4.16767620E+01 -7.48450889E+01  7.58628600E+00
  15   15   7      Br   35  --   2.38695260E+02  4.16767620E+01 -7.48450889E+01  7.58628600E+00
  16   16   6      Br   35  --   2.44963313E+02  3.64533755E+01  1.39542155E+00  7.61985718E+00
  17   17   6      Br   35  --   2.45146914E+02  3.71700393E+01  5.53830674E+00  7.62055816E+00
  18   18   5      Br   35  --   2.26195713E+02  3.43037397E+01 -8.05186737E-01  7.58003026E+00
  19   19   5      Br   35  --   2.25958981E+02  3.41671268E+01 -3.18138133E+00  7.57892131E+00
  20   20   4      Br   35  --   2.43799290E+02  3.66879485E+01  5.31502483E-01  7.60329391E+00
  21   21   8      Sn   50  --   9.82846410E+01  2.42555235E+02  1.59162215E+02  1.22187804E+01
------------------------------------------------------------------------------------------------
  Sum                            3.67781061E+03  8.16181775E+02 -6.92094204E-09  1.55999999E+02
```

critic2 took 10.6 s, reading the grids included, with 16 threads (Intel(R) Xeon(R) Processor).

The basins hold 156.000 of the cell's 156 valence electrons, and fill 545.00 of its 545.00 Å³. An atom's charge is the valence count that the calculation gives it, less the electrons N in its basin. Its radius is that of a sphere of the basin's volume.

The moments are sums of VASP's spin density in soft-edged spheres round the atoms, as large as can be without overlapping (radii Fe 1.11 Å, Br 1.11 Å). They miss the spin between the spheres, so they can lie below VASP's projected moments.

| Site | Atoms | Fractional position | Valence | N | Charge (e) | Volume (Å³) | Radius (Å) | Moment in a sphere (μB) |
| --- | --- | --- | --- | --- | --- | --- | --- | --- |
| Li1 | 2 | 0.357 0.500 0.287 | 3 | 2.093 | +0.907 | 3.81 | 0.97 | 0.00, 0.00 |
| Li2 | 2 | 0.074 0.500 0.853 | 3 | 2.095 | +0.905 | 3.76 | 0.96 | 0.00, 0.00 |
| Fe | 2 | 0.209 0.500 0.582 | 16 | 14.508 | +1.492 | 10.34 | 1.35 | +4.03, +4.03 |
| Sn | 1 | 0.500 0.500 0.000 | 14 | 12.219 | +1.781 | 14.56 | 1.51 | 0.00 |
| Br1 | 4 | 0.332 0.257 0.859 | 7 | 7.604 | -0.604 | 36.15 | 2.05 | 0.00, 0.00, 0.00, 0.00 |
| Br2 | 4 | 0.531 0.729 0.436 | 7 | 7.579 | -0.579 | 33.50 | 2.00 | +0.16, +0.16, +0.16, +0.16 |
| Br3 | 4 | 0.377 0.743 0.705 | 7 | 7.620 | -0.620 | 36.31 | 2.05 | +0.13, +0.13, +0.13, +0.13 |
| Br4 | 2 | 0.250 0.740 0.000 | 7 | 7.586 | -0.586 | 35.37 | 2.04 | 0.00, 0.00 |

For an error bar the charges were found again in r²SCAN+U with lighter settings: 500 eV, a 2×2×1 mesh, a grid of 90×96×192 points and no rVV10.

```
* Integrated atomic properties
# Integrable properties 1 to 4
# Id   cp   ncp   Name  Z   mult     Volume            Pop             Lap          electrons
  1    1    1      Li   3   --   2.60151685E+01  2.09735193E+00 -4.80618459E+01  2.09403146E+00
  2    2    2      Li   3   --   2.56269146E+01  2.09552491E+00 -1.25474470E+00  2.09593973E+00
  3    3    2      Li   3   --   2.56269146E+01  2.09552491E+00 -1.25474470E+00  2.09593973E+00
  4    4    1      Li   3   --   2.60151685E+01  2.09735193E+00 -4.80618449E+01  2.09403146E+00
  5    5    3      Fe   26  --   6.95316099E+01  2.50600864E+01  3.94609324E-01  1.45008850E+01
  6    6    3      Fe   26  --   6.95316099E+01  2.50600864E+01  3.94609324E-01  1.45008850E+01
  7    7    4      Br   35  --   2.44008904E+02  3.72440096E+01  1.26962096E+01  7.60394627E+00
  8    8    4      Br   35  --   2.44008904E+02  3.72440096E+01  1.26962100E+01  7.60394627E+00
  9    9    4      Br   35  --   2.43645377E+02  3.49572073E+01  5.91272332E+00  7.60203553E+00
  10   10   5      Br   35  --   2.25972785E+02  3.47081125E+01  2.46562162E+01  7.58191271E+00
  11   11   5      Br   35  --   2.26261725E+02  3.57113080E+01  2.77871729E+00  7.58332722E+00
  12   12   6      Br   35  --   2.45177152E+02  3.47571637E+01  2.77570895E+00  7.62162014E+00
  13   13   6      Br   35  --   2.44949994E+02  3.44950988E+01 -3.45396650E+00  7.62067033E+00
  14   14   7      Br   35  --   2.38491711E+02  3.44814834E+01 -8.62100396E+01  7.58446925E+00
  15   15   7      Br   35  --   2.38491711E+02  3.44814834E+01 -8.62100396E+01  7.58446925E+00
  16   16   6      Br   35  --   2.44949994E+02  3.44950988E+01 -3.45396650E+00  7.62067033E+00
  17   17   6      Br   35  --   2.45177152E+02  3.47571637E+01  2.77570945E+00  7.62162014E+00
  18   18   5      Br   35  --   2.26261725E+02  3.57113080E+01  2.77871729E+00  7.58332722E+00
  19   19   5      Br   35  --   2.25972785E+02  3.47081125E+01  2.46562162E+01  7.58191271E+00
  20   20   4      Br   35  --   2.43645377E+02  3.49572073E+01  5.91272331E+00  7.60203553E+00
  21   21   8      Sn   50  --   9.84479334E+01  4.55494309E+02  1.79532822E+02  1.22223212E+01
------------------------------------------------------------------------------------------------
  Sum                            3.67781061E+03  1.00670900E+03 -7.70839392E-09  1.55999996E+02
```

Then they were found with those settings in the hybrid HSE06, with no U.

```
       N       E                     dE             d eps       ncg     rms          rms(c)
DAV:   1    -0.985091918416E+02   -0.98509E+02   -0.26167E+00  2085   0.163E+01    0.146E+00
DAV:   2    -0.985267439291E+02   -0.17552E-01   -0.17996E-01  2730   0.506E+00    0.108E+00
DAV:   3    -0.985240980991E+02    0.26458E-02   -0.10498E-02  2505   0.185E+00    0.760E-01
DAV:   4    -0.985221266187E+02    0.19715E-02   -0.38753E-03  2130   0.504E-01    0.537E-01
DAV:   5    -0.985215878357E+02    0.53878E-03   -0.27511E-03  1875   0.544E-01    0.383E-01
DAV:   6    -0.985216576426E+02   -0.69807E-04   -0.64726E-04  1245   0.228E-01    0.285E-01
DAV:   7    -0.985216762979E+02   -0.18655E-04   -0.26022E-04  1050   0.426E-01    0.211E-01
DAV:   8    -0.985217470092E+02   -0.70711E-04   -0.63604E-04  1275   0.244E-01    0.153E-01
DAV:   9    -0.985218069634E+02   -0.59954E-04   -0.22832E-04   885   0.328E-01    0.113E-01
DAV:  10    -0.985218562743E+02   -0.49311E-04   -0.26336E-04   825   0.223E-01    0.836E-02
DAV:  11    -0.985218922248E+02   -0.35951E-04   -0.18919E-04   780   0.335E-01    0.617E-02
DAV:  12    -0.985219233562E+02   -0.31131E-04   -0.18123E-04   810   0.205E-01    0.456E-02
DAV:  13    -0.985219468141E+02   -0.23458E-04   -0.13560E-04   780   0.277E-01    0.336E-02
DAV:  14    -0.985219652883E+02   -0.18474E-04   -0.11602E-04   765   0.182E-01
   1 F= -.98521965E+02 E0= -.98521965E+02  d E =-.185073E-22  mag=    10.0000
```

```
* Integrated atomic properties
# Integrable properties 1 to 4
# Id   cp   ncp   Name  Z   mult     Volume            Pop             Lap          electrons
  1    1    1      Li   3   --   2.64188343E+01  2.10480262E+00 -5.12946700E+01  2.10132236E+00
  2    2    2      Li   3   --   2.60166922E+01  2.10300593E+00  6.97547079E-01  2.10331018E+00
  3    3    2      Li   3   --   2.60167099E+01  2.10300698E+00  6.97383462E-01  2.10331038E+00
  4    4    1      Li   3   --   2.64188409E+01  2.10480309E+00 -5.12953010E+01  2.10132241E+00
  5    5    3      Fe   26  --   7.01594351E+01  2.50651222E+01  3.54636875E-01  1.45058906E+01
  6    6    3      Fe   26  --   7.01594929E+01  2.50651244E+01  3.54629292E-01  1.45058917E+01
  7    7    4      Br   35  --   2.43958302E+02  3.72446585E+01  1.09436957E+01  7.60499652E+00
  8    8    4      Br   35  --   2.43958279E+02  3.72446582E+01  1.09421102E+01  7.60499682E+00
  9    9    4      Br   35  --   2.43579812E+02  3.49576563E+01  4.94307316E+00  7.60291393E+00
  10   10   5      Br   35  --   2.25697511E+02  3.47059350E+01  2.62894632E+01  7.57929628E+00
  11   11   5      Br   35  --   2.25999332E+02  3.57092666E+01  3.23437239E+00  7.58084786E+00
  12   12   6      Br   35  --   2.44891378E+02  3.47529837E+01  5.55046716E+00  7.61708362E+00
  13   13   6      Br   35  --   2.44650067E+02  3.44907456E+01 -3.08997971E+00  7.61598039E+00
  14   14   7      Br   35  --   2.38409032E+02  3.44806902E+01 -4.46137474E+01  7.58438175E+00
  15   15   7      Br   35  --   2.38409027E+02  3.44806887E+01 -4.46155188E+01  7.58438217E+00
  16   16   6      Br   35  --   2.44650070E+02  3.44907453E+01 -3.09008610E+00  7.61598033E+00
  17   17   6      Br   35  --   2.44891371E+02  3.47529827E+01  5.55120228E+00  7.61708237E+00
  18   18   5      Br   35  --   2.25999324E+02  3.57092652E+01  3.23446298E+00  7.58084789E+00
  19   19   5      Br   35  --   2.25697542E+02  3.47059352E+01  2.62892803E+01  7.57929650E+00
  20   20   4      Br   35  --   2.43579859E+02  3.49576537E+01  4.94311577E+00  7.60291452E+00
  21   21   8      Sn   50  --   9.82497020E+01  4.55466227E+02  9.39738631E+01  1.22079479E+01
------------------------------------------------------------------------------------------------
  Sum                            3.67781061E+03  1.00669596E+03 -7.35516892E-09  1.55999996E+02
```

The error bar is the root of the sum of the squares of the two changes in each element's mean. It covers the settings and the choice between these two functionals, and not the choice of how to divide space.

| Element | First run (e) | Lighter settings (e) | HSE06 (e) | ± |
| --- | --- | --- | --- | --- |
| Li | +0.906 | +0.905 | +0.898 | 0.007 |
| Fe | +1.492 | +1.499 | +1.494 | 0.009 |
| Sn | +1.781 | +1.778 | +1.792 | 0.015 |
| Br | -0.599 | -0.600 | -0.598 | 0.002 |

Hirshfeld's rule divides space otherwise. It shares the density at each point among the atoms in proportion to their free, neutral densities, and usually gives smaller charges. Here it was applied to the smooth valence density of the first run.

```
* Integrated atomic properties
# Integrable properties 1 to 4
# Id   cp   ncp   Name  Z   mult     Volume            Pop             Lap          electrons
  1    1    1      Li   3   --   1.05252571E+02  2.94770988E+00  1.84378531E+00  2.91926496E+00
  2    2    2      Li   3   --   1.03019798E+02  2.94916755E+00  1.83909956E+00  2.91994448E+00
  3    3    2      Li   3   --   1.03019798E+02  2.94916755E+00  1.83909956E+00  2.91994448E+00
  4    4    1      Li   3   --   1.05252571E+02  2.94770988E+00  1.84378531E+00  2.91926496E+00
  5    5    3      Fe   26  --   1.32611070E+02  2.66717283E+01  1.53017452E+00  1.56418623E+01
  6    6    3      Fe   26  --   1.32611070E+02  2.66717283E+01  1.53017452E+00  1.56418623E+01
  7    7    4      Br   35  --   2.04255225E+02  3.61546555E+01 -9.53598664E-01  7.10348771E+00
  8    8    4      Br   35  --   2.04255225E+02  3.61546555E+01 -9.53598664E-01  7.10348771E+00
  9    9    4      Br   35  --   2.04255229E+02  3.61739474E+01 -9.52037477E-01  7.10348772E+00
  10   10   5      Br   35  --   1.94814884E+02  3.36669300E+01 -8.10552000E-01  7.09545330E+00
  11   11   5      Br   35  --   1.94815014E+02  3.38024382E+01 -8.11324428E-01  7.09545724E+00
  12   12   6      Br   35  --   2.05428950E+02  3.66553358E+01 -8.79689952E-01  7.12440722E+00
  13   13   6      Br   35  --   2.05429002E+02  3.59393744E+01 -8.74915941E-01  7.12440893E+00
  14   14   7      Br   35  --   2.01734760E+02  4.11734316E+01 -9.58034222E-01  7.09680583E+00
  15   15   7      Br   35  --   2.01734760E+02  4.11734316E+01 -9.58034222E-01  7.09680583E+00
  16   16   6      Br   35  --   2.05429002E+02  3.59393744E+01 -8.74915941E-01  7.12440893E+00
  17   17   6      Br   35  --   2.05428950E+02  3.66553358E+01 -8.79689953E-01  7.12440722E+00
  18   18   5      Br   35  --   1.94815014E+02  3.38024382E+01 -8.11324428E-01  7.09545724E+00
  19   19   5      Br   35  --   1.94814884E+02  3.36669300E+01 -8.10552000E-01  7.09545330E+00
  20   20   4      Br   35  --   2.04255229E+02  3.61739474E+01 -9.52037477E-01  7.10348772E+00
  21   21   8      Sn   50  --   1.74577607E+02  2.43912338E+02  2.05418659E+00  1.35508402E+01
------------------------------------------------------------------------------------------------
  Sum                            3.67781061E+03  8.16181775E+02  3.83701027E-09  1.55999999E+02
```

critic2 took 20.5 s, reading the grids included, with 16 threads (Intel(R) Xeon(R) Processor).

| Element | Valence | Mean N | Hirshfeld charge (e) | Bader charge (e) |
| --- | --- | --- | --- | --- |
| Li | 3 | 2.920 | +0.080 | +0.906 |
| Fe | 16 | 15.642 | +0.358 | +1.492 |
| Sn | 14 | 13.551 | +0.449 | +1.781 |
| Br | 7 | 7.106 | -0.106 | -0.599 |

The nominal charges are oxidation states that were assumed with the composition, and not calculated, so they need not be this structure's. Against them the mean Bader charges are Li +0.91 for +1 (91%), Fe +1.49 for +3 (50%), Sn +1.78 for +4 (45%) and Br -0.60 for -1 (60%).

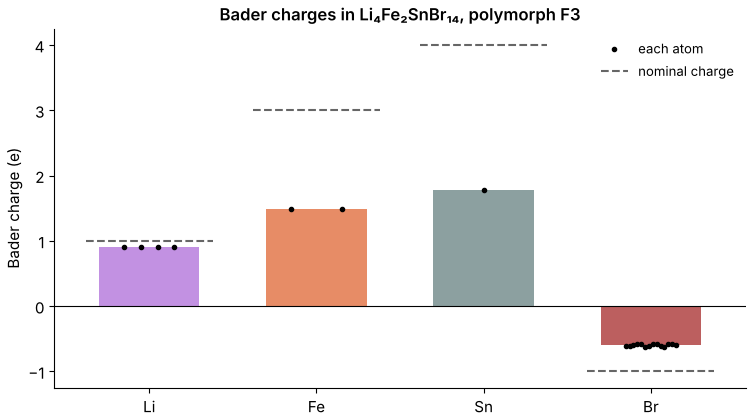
The Bader charge of each atom (dots) and each element's mean (bars), with the assumed nominal charges (dashed).

Neighbours are pairs with no third atom in the sphere that they span, and within 1.2 times either atom's nearest distance, with each distance scaled by the two covalent radii. A contact with under a fifth of the density of the densest one between the same elements is left out, as is one whose line dips twice. Along each pair's straight line the density of all electrons was interpolated, and its least value found. That lies close to the bond critical point of an unbent bond. It is low where closed shells touch, and higher where electrons are shared. Its place divides the distance into two radii.

| Pair | Distance (Å) | In the cell | Least density (e/Å³) | First radius (Å) | Second radius (Å) |
| --- | --- | --- | --- | --- | --- |
| Sn–Br4 | 2.604 | 2 | 0.438 | 1.20 | 1.41 |
| Sn–Br1 | 2.635 | 4 | 0.413 | 1.21 | 1.42 |
| Fe–Br3 | 2.445 | 4 | 0.461 | 1.10 | 1.34 |
| Fe–Br2 | 2.560 | 4 | 0.364 | 1.13 | 1.43 |
| Fe–Br2 | 2.682 | 4 | 0.285 | 1.18 | 1.50 |
| Li2–Br1 | 2.680 | 4 | 0.077 | 0.86 | 1.82 |
| Li2–Br3 | 2.686 | 4 | 0.075 | 0.86 | 1.83 |
| Li1–Br1 | 2.691 | 4 | 0.075 | 0.86 | 1.83 |
| Li1–Br2 | 2.706 | 4 | 0.072 | 0.87 | 1.84 |
| Li2–Br4 | 2.723 | 4 | 0.070 | 0.87 | 1.85 |
| Li1–Br3 | 2.733 | 4 | 0.068 | 0.87 | 1.86 |

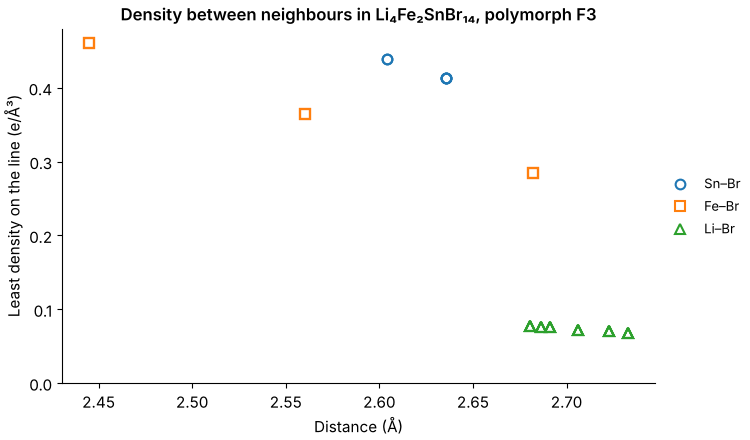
The least electron density on the straight line between each pair of neighbours, against their distance.

This is the density in e/Å³ along the densest contact of each pair of elements, against the share of the way from the first atom to the second.

| Share | Sn–Br, 2.60 Å | Fe–Br, 2.44 Å | Li–Br, 2.68 Å |
| --- | --- | --- | --- |
| 0.15 | 23.2 | 19.3 | 1.39 |
| 0.20 | 10.9 | 8.64 | 0.407 |
| 0.25 | 4.16 | 3.46 | 0.141 |
| 0.30 | 1.66 | 1.47 | 0.0807 |
| 0.35 | 0.8 | 0.75 | 0.0818 |
| 0.40 | 0.517 | 0.509 | 0.108 |
| 0.45 | 0.441 | 0.461 | 0.156 |
| 0.50 | 0.456 | 0.507 | 0.232 |
| 0.55 | 0.536 | 0.62 | 0.351 |
| 0.60 | 0.684 | 0.803 | 0.532 |
| 0.65 | 0.91 | 1.07 | 0.802 |
| 0.70 | 1.24 | 1.45 | 1.18 |
| 0.75 | 1.85 | 2.27 | 1.8 |
| 0.80 | 4.2 | 5.7 | 3.77 |
| 0.85 | 17.3 | 23.1 | 15.1 |

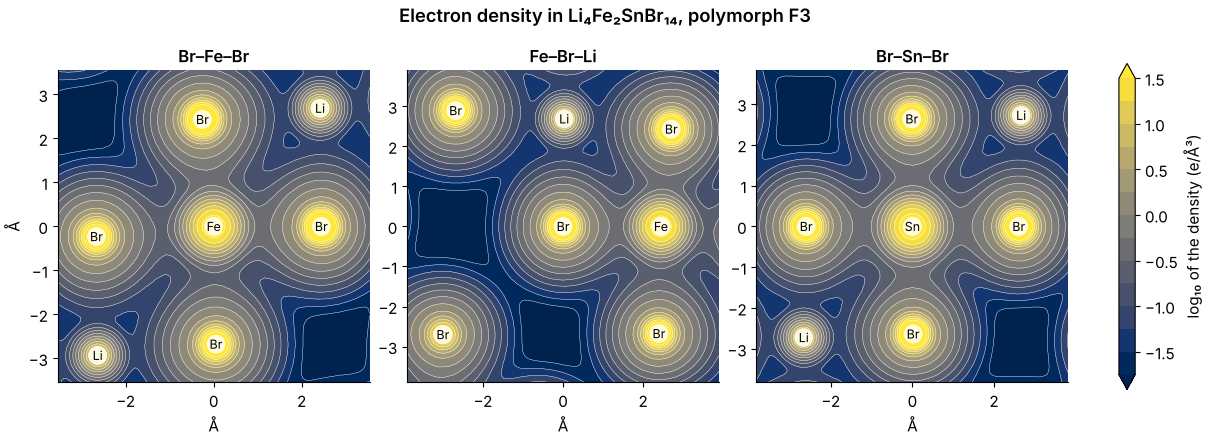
The density of all electrons in planes through Br–Fe–Br, Fe–Br–Li and Br–Sn–Br, with contours a quarter of a decade apart. Atoms within 0.35 Å of a plane are labelled.

The electron localisation function, ELF, is near 1 where electrons pair, 0.5 in a uniform gas, and near 0 between closed shells. It was found from the smooth valence orbitals, as the mean of the two spins', on a grid of 40×40×84 points, so it is only qualitative near a nucleus, and means nothing inside the cores. These are its values along the same lines.

| Share | Sn–Br | Fe–Br | Li–Br |
| --- | --- | --- | --- |
| 0.25 | 0.15 | 0.54 | 0.08 |
| 0.30 | 0.26 | 0.34 | 0.01 |
| 0.35 | 0.29 | 0.21 | 0.07 |
| 0.40 | 0.29 | 0.24 | 0.33 |
| 0.45 | 0.38 | 0.40 | 0.69 |
| 0.50 | 0.57 | 0.59 | 0.82 |
| 0.55 | 0.73 | 0.75 | 0.86 |
| 0.60 | 0.80 | 0.83 | 0.89 |
| 0.65 | 0.83 | 0.85 | 0.90 |
| 0.70 | 0.83 | 0.84 | 0.90 |
| 0.75 | 0.79 | 0.80 | 0.88 |

| Pair | Mean ELF where the density is least |
| --- | --- |
| Sn–Br | 0.40 |
| Fe–Br | 0.36 |
| Li–Br | 0.02 |

Its maxima above 0.6 that lie over 0.45 Å from every nucleus mark bonding pairs, lone pairs, or the closed outer shell of an anion or a cation. One this close to a heavy atom can lie inside its core. In a void with almost no density the function is unreliable. Those over 0.5 Å beyond the nearest atom's covalent radius aren't listed. This is the highest beside each site.

| Nearest site | ELF | Fractional position | Distance (Å) | Next nearest | Its distance (Å) |
| --- | --- | --- | --- | --- | --- |
| Br4 | 0.91 | 0.325 0.875 0.000 | 0.87 | Sn | 3.03 |
| Br2 | 0.91 | 0.050 0.850 0.548 | 0.83 | Fe | 2.92 |
| Br1 | 0.91 | 0.825 0.875 0.869 | 0.85 | Sn | 3.07 |
| Br3 | 0.91 | 0.100 0.875 0.310 | 0.85 | Fe | 2.90 |

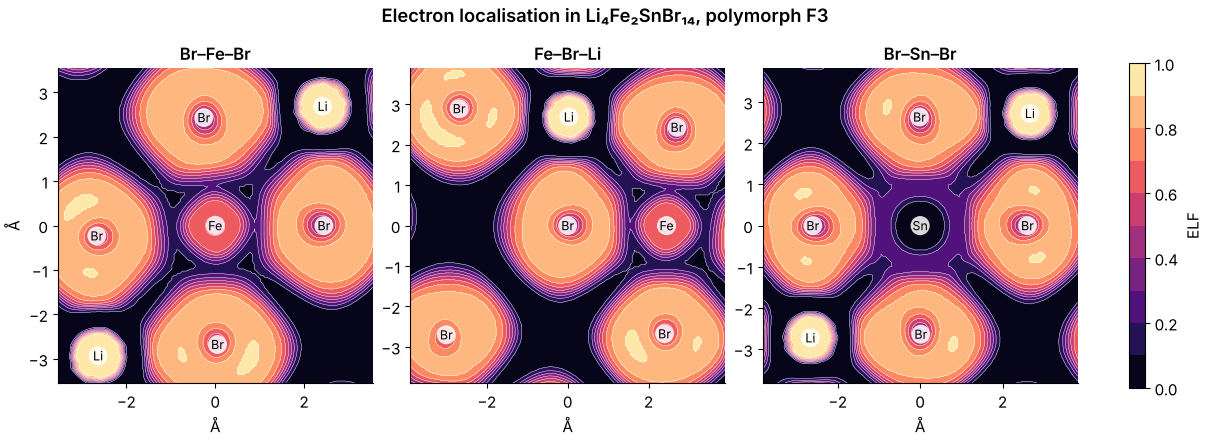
The electron localisation function of the valence electrons in planes through Br–Fe–Br, Fe–Br–Li and Br–Sn–Br. Atoms within 0.35 Å of a plane are labelled, and values inside their cores mean nothing. Any specks or ragged edges where the density is low are numerical noise.

VASP averages an electron's electrostatic energy in the smooth density over a small sphere round each nucleus. Between atoms of one element, a lower energy tends to bind the core electrons more tightly. It isn't a core level, which also feels exchange and correlation, and the true shape of the atom's own shells inside its sphere. So calculated core levels can split by more or less. These are VASP's values in eV, with the atoms in order of atomic number.

```
 average (electrostatic) potential at core
       1 -44.2660       2 -44.1116       3 -44.1116       4 -44.2660       5 -97.6991
       6 -97.6991       7 -68.6920       8 -68.6920       9 -68.6921      10 -68.9149
      11 -68.9148      12 -68.5564      13 -68.5564      14 -68.6758      15 -68.6758
      16 -68.5564      17 -68.5564      18 -68.9148      19 -68.9149      20 -68.6921
      21 -85.7739
```

| Site | Energy at the core (eV) | Below the element's mean (eV) | Madelung potential of the Bader charges (V) | Of the nominal charges (V) |
| --- | --- | --- | --- | --- |
| Li1 | -44.266 | +0.08 | -6.59 | -7.99 |
| Li2 | -44.112 | -0.08 | -6.70 | -8.50 |
| Fe | -97.699 | 0.00 | -10.72 | -20.59 |
| Sn | -85.774 | 0.00 | -12.11 | -26.39 |
| Br1 | -68.692 | -0.02 | +5.80 | +9.44 |
| Br2 | -68.915 | +0.20 | +6.08 | +11.41 |
| Br3 | -68.556 | -0.16 | +5.89 | +9.19 |
| Br4 | -68.676 | -0.04 | +5.77 | +9.85 |

The Madelung potentials are Ewald sums over point charges at the other nuclei. A higher one binds electrons more tightly, but it leaves out the atom's own charge and the shapes of its neighbours, so it need not follow small shifts. Their energy, E = ½ Σ qV, is -3.03 eV per atom with the Bader charges and -9.57 with the nominal ones.

## Thermal expansion and heat capacity of polymorph F3

The phonons here are calculated in the learned interatomic potential that was used for the structure search.

A harmonic crystal doesn't expand. A real one does because its frequencies change with strain, so that straining it can lower the phonons' free energy at the cost of some elastic energy. Two routes are taken. The first expands to first order about the static structure, which gives every direction. The second finds the least of the free energy over several volumes, which also gives the bulk modulus against temperature, but it keeps the static shape of the cell at each volume. Neither includes the change of frequency that the phonons' own amplitudes bring.

Polymorph F3's values are those of ordering S18 (C2/m, 21 atoms) alone. It stands for 100% of the weight at 300 K, which is its own and that of any other orderings that weren't calculated and are assigned to it. It is periodic, so disorder among the sites isn't included.

### Polymorph F3

The ordering (C2/m, 21 atoms) was taken from DFT and relaxed again in the learned potential, since phonons need a structure at rest in the forces that are used. Its volume went from 25.952 to 25.308 Å³ per atom, a change of −2.5%, and the furthest that an atom moved within the cell was 0.025 Å. The conventional cell is then a = 6.481, b = 26.540 and c = 6.535 Å, with α = 90.0°, β = 109.0° and γ = 90.0°.

The force constants come from moving each of the 21 atoms of the primitive cell by ±0.02 Å along three axes, in a supercell of 189 atoms whose shortest repeat is 18.4 Å. On a mesh of 12×12×6 wave vectors, which avoids Γ, the frequencies reach 9.55 THz and average 4.29 THz. The lowest is 0.12 THz, so none is imaginary.

The mesh's modes are spread as follows, per atom of the crystal. Each mode is divided among the elements by their shares of its kinetic energy.

| Frequency (THz) | All | Li | Fe | Br | Sn |
| --- | --- | --- | --- | --- | --- |
| 0.00 to 0.32 | 0.0026 | 0.0001 | 0.0002 | 0.0021 | 0.0002 |
| 0.32 to 0.64 | 0.0171 | 0.0004 | 0.0015 | 0.0138 | 0.0014 |
| 0.64 to 0.96 | 0.0414 | 0.0008 | 0.0034 | 0.0336 | 0.0036 |
| 0.96 to 1.27 | 0.0942 | 0.0018 | 0.0072 | 0.0768 | 0.0085 |
| 1.27 to 1.59 | 0.1295 | 0.0021 | 0.0107 | 0.1044 | 0.0123 |
| 1.59 to 1.91 | 0.1625 | 0.0031 | 0.0102 | 0.1398 | 0.0093 |
| 1.91 to 2.23 | 0.1401 | 0.0025 | 0.0073 | 0.1263 | 0.0040 |
| 2.23 to 2.55 | 0.2316 | 0.0037 | 0.0174 | 0.2079 | 0.0026 |
| 2.55 to 2.87 | 0.2047 | 0.0029 | 0.0086 | 0.1911 | 0.0021 |
| 2.87 to 3.18 | 0.1469 | 0.0024 | 0.0118 | 0.1292 | 0.0036 |
| 3.18 to 3.50 | 0.2153 | 0.0035 | 0.0093 | 0.1860 | 0.0164 |
| 3.50 to 3.82 | 0.2534 | 0.0027 | 0.0109 | 0.2311 | 0.0087 |
| 3.82 to 4.14 | 0.1225 | 0.0017 | 0.0087 | 0.1117 | 0.0004 |
| 4.14 to 4.46 | 0.0337 | 0.0018 | 0.0002 | 0.0317 | 0.0000 |
| 4.46 to 4.78 | 0.0837 | 0.0060 | 0.0054 | 0.0722 | 0.0001 |
| 4.78 to 5.09 | 0.0669 | 0.0044 | 0.0096 | 0.0528 | 0.0001 |
| 5.09 to 5.41 | 0.0497 | 0.0121 | 0.0119 | 0.0255 | 0.0002 |
| 5.41 to 5.73 | 0.1330 | 0.0261 | 0.0239 | 0.0818 | 0.0012 |
| 5.73 to 6.05 | 0.1267 | 0.0412 | 0.0166 | 0.0563 | 0.0125 |
| 6.05 to 6.37 | 0.1188 | 0.0495 | 0.0145 | 0.0368 | 0.0181 |
| 6.37 to 6.69 | 0.0869 | 0.0334 | 0.0188 | 0.0247 | 0.0100 |
| 6.69 to 7.01 | 0.0434 | 0.0187 | 0.0089 | 0.0113 | 0.0045 |
| 7.01 to 7.32 | 0.0850 | 0.0603 | 0.0100 | 0.0114 | 0.0032 |
| 7.32 to 7.64 | 0.0492 | 0.0323 | 0.0074 | 0.0068 | 0.0026 |
| 7.64 to 7.96 | 0.0420 | 0.0283 | 0.0073 | 0.0050 | 0.0014 |
| 7.96 to 8.28 | 0.0863 | 0.0561 | 0.0176 | 0.0097 | 0.0029 |
| 8.28 to 8.60 | 0.0882 | 0.0603 | 0.0147 | 0.0092 | 0.0040 |
| 8.60 to 8.92 | 0.0752 | 0.0551 | 0.0087 | 0.0065 | 0.0049 |
| 8.92 to 9.23 | 0.0398 | 0.0321 | 0.0020 | 0.0026 | 0.0031 |
| 9.23 to 9.55 | 0.0297 | 0.0260 | 0.0010 | 0.0017 | 0.0010 |

#### Heat capacity and entropy

With x = hν/kT, a mode adds k·x²eˣ/(eˣ − 1)² to the heat capacity, k[x/(eˣ − 1) − ln(1 − e⁻ˣ)] to the entropy, and hν/2 + kT ln(1 − e⁻ˣ) to the free energy. These are averaged over the mesh, and given per atom. The mean square frequency is 23.66 THz², which corresponds to a Debye temperature of (h/k)·√(5⟨ν²⟩/3) = 301 K.

| T (K) | Free energy (meV) | Energy (meV) | Entropy (k) | Cv (k) | Cv (J/(g K)) |
| --- | --- | --- | --- | --- | --- |
| 0 | 26.59 | 26.59 | 0.0000 | 0.0000 | 0.0000 |
| 30 | 26.37 | 27.10 | 0.2808 | 0.5903 | 0.0749 |
| 40 | 26.04 | 27.74 | 0.4943 | 0.9053 | 0.1148 |
| 50 | 25.51 | 28.65 | 0.7274 | 1.1880 | 0.1507 |
| 75 | 23.31 | 31.84 | 1.3203 | 1.7384 | 0.2205 |
| 100 | 19.86 | 36.01 | 1.8743 | 2.1058 | 0.2670 |
| 125 | 15.27 | 40.82 | 2.3721 | 2.3478 | 0.2977 |
| 150 | 9.67 | 46.07 | 2.8154 | 2.5095 | 0.3183 |
| 200 | −4.13 | 57.33 | 3.5664 | 2.6992 | 0.3423 |
| 250 | −20.86 | 69.20 | 4.1806 | 2.7990 | 0.3550 |
| 300 | −40.02 | 81.40 | 4.6964 | 2.8570 | 0.3623 |
| 350 | −61.23 | 93.79 | 5.1398 | 2.8934 | 0.3669 |
| 400 | −84.23 | 106.31 | 5.5278 | 2.9176 | 0.3700 |
| 450 | −108.80 | 118.92 | 5.8725 | 2.9344 | 0.3721 |
| 500 | −134.78 | 131.59 | 6.1823 | 2.9466 | 0.3737 |
| 600 | −190.45 | 157.06 | 6.7211 | 2.9627 | 0.3757 |
| 700 | −250.39 | 182.64 | 7.1786 | 2.9725 | 0.3770 |
| 800 | −314.00 | 208.28 | 7.5760 | 2.9789 | 0.3778 |
| 900 | −380.83 | 233.97 | 7.9271 | 2.9833 | 0.3783 |
| 1000 | −450.52 | 259.69 | 8.2416 | 2.9864 | 0.3787 |

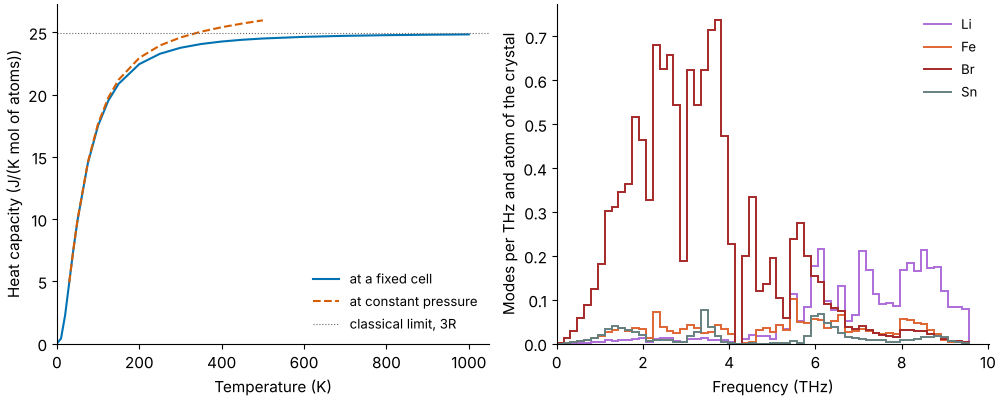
The lattice's heat capacity in F3 (left), and the density of the phonons from which it comes, divided among the elements by their shares of each mode's kinetic energy (right). The curve at constant pressure ends before the strain from warming passes 1.7% in the mean or 3% in one direction.

#### Stiffness

The cell was strained by ±0.6% in each of the six Voigt directions, with shears as engineering strains, and its atoms were relaxed each time. x, y and z are the Cartesian axes in which the conventional cell's unit vectors are a = (1.000, 0.000, 0.000), b = (0.000, 1.000, 0.000), c = (−0.326, 0.000, 0.945). Stresses are in GPa, and positive in tension.

| Strain | xx | yy | zz | yz | xz | xy | Energy (meV/atom) | Largest shift (Å) |
| --- | --- | --- | --- | --- | --- | --- | --- | --- |
| +xx | 0.316 | 0.085 | 0.035 | 0.000 | 0.008 | 0.000 | 0.151 | 0.008 |
| −xx | −0.331 | −0.089 | −0.037 | 0.000 | −0.008 | 0.000 | 0.155 | 0.008 |
| +yy | 0.085 | 0.276 | 0.035 | 0.000 | −0.008 | 0.000 | 0.132 | 0.007 |
| −yy | −0.088 | −0.291 | −0.037 | 0.000 | 0.009 | 0.000 | 0.137 | 0.007 |
| +zz | 0.033 | 0.034 | 0.143 | 0.000 | −0.001 | 0.000 | 0.069 | 0.008 |
| −zz | −0.038 | −0.039 | −0.159 | 0.000 | 0.001 | 0.000 | 0.074 | 0.007 |
| +yz | 0.000 | 0.000 | −0.002 | 0.032 | 0.001 | −0.008 | 0.015 | 0.008 |
| −yz | 0.000 | 0.000 | −0.002 | −0.032 | 0.001 | 0.008 | 0.015 | 0.008 |
| +xz | 0.008 | −0.009 | −0.003 | 0.000 | 0.030 | 0.000 | 0.014 | 0.008 |
| −xz | −0.008 | 0.008 | 0.000 | 0.000 | −0.032 | 0.000 | 0.015 | 0.008 |
| +xy | −0.002 | −0.001 | 0.000 | −0.008 | 0.000 | 0.113 | 0.053 | 0.004 |
| −xy | −0.002 | −0.001 | 0.000 | 0.008 | 0.000 | −0.113 | 0.053 | 0.004 |

Each column of the stiffness is the difference between two such stresses over 0.012. So C₁₁ = (0.316 − (−0.331))/0.012 = 53.9 GPa. Making the matrix symmetric and giving it the relaxed structure's symmetry changes no entry by more than 0.1 GPa.

| C (GPa) | xx | yy | zz | yz | xz | xy |
| --- | --- | --- | --- | --- | --- | --- |
| xx | 53.9 | 14.4 | 5.9 | 0.0 | 1.3 | 0.0 |
| yy | 14.4 | 47.3 | 6.0 | 0.0 | −1.4 | 0.0 |
| zz | 5.9 | 6.0 | 25.1 | 0.0 | −0.2 | 0.0 |
| yz | 0.0 | 0.0 | 0.0 | 5.3 | 0.0 | −1.4 |
| xz | 1.3 | −1.4 | −0.2 | 0.0 | 5.1 | 0.0 |
| xy | 0.0 | 0.0 | 0.0 | −1.4 | 0.0 | 18.8 |

Its least eigenvalue is 5.0 GPa, so it resists every strain. Its inverse is the compliance S, and one over the sum of S's upper left nine entries is the static bulk modulus under even pressure, 17.1 GPa.

#### Grüneisen parameters

The force constants were calculated again in each of the twelve strained cells. A mode with eigenvector e and angular frequency ω then has γᵢ = −⟨e|∂D/∂εᵢ|e⟩/(2ω²) = −∂ln ω/∂εᵢ, where D is the dynamical matrix, and its volume parameter is the mean of γ along x, y and z. The optical modes at Γ are these. Each tensor is given the relaxed structure's symmetry, since a supercell can have less. Modes within 0.005 THz share their mean. No separate long-range electric term is added to the phonons, so the splitting of longitudinal from transverse optical modes is missing at Γ and rough near it.

| Mode | THz | Mostly | γ xx | γ yy | γ zz | γ volume |
| --- | --- | --- | --- | --- | --- | --- |
| 4 | 1.04 | Br 75% | 0.71 | 3.50 | 3.19 | 2.47 |
| 5 | 1.08 | Br 89% | 0.93 | 2.70 | 4.79 | 2.80 |
| 6 | 1.29 | Br 76% | 2.68 | 1.83 | 0.17 | 1.56 |
| 7 | 1.70 | Br 94% | 3.07 | 2.10 | 0.41 | 1.86 |
| 8 | 1.80 | Br 76% | 0.78 | 5.02 | 0.74 | 2.18 |
| 9 | 1.92 | Br 82% | 2.59 | 1.86 | 0.13 | 1.53 |
| 10 | 1.96 | Br 94% | 2.71 | 1.95 | −0.21 | 1.48 |
| 11 | 2.08 | Br 96% | 1.17 | 2.60 | 1.53 | 1.77 |
| 12 | 2.25 | Br 99% | 2.58 | 1.04 | 1.29 | 1.64 |
| 13 | 2.25 | Br 100% | 2.58 | 1.04 | 1.29 | 1.64 |
| 14 | 2.33 | Br 71% | 1.74 | 0.93 | 0.68 | 1.12 |
| 15 | 2.34 | Br 99% | 1.74 | 0.93 | 0.68 | 1.12 |
| 16 | 2.40 | Br 96% | 1.20 | 2.25 | 0.81 | 1.42 |
| 17 | 2.51 | Br 83% | 0.90 | 1.17 | 0.51 | 0.86 |
| 18 | 2.51 | Br 76% | 0.90 | 1.17 | 0.51 | 0.86 |
| 19 | 2.60 | Br 99% | 1.86 | 1.70 | 0.54 | 1.37 |
| 20 | 2.77 | Br 97% | 1.19 | 0.59 | 0.36 | 0.71 |
| 21 | 2.80 | Br 98% | 1.95 | 0.83 | 1.02 | 1.27 |
| 22 | 2.88 | Br 68% | 1.40 | 1.14 | 0.34 | 0.96 |
| 23 | 3.08 | Br 96% | 1.06 | 0.39 | 0.66 | 0.70 |
| 24 | 3.15 | Br 90% | 0.96 | 1.21 | 0.84 | 1.00 |
| 25 | 3.21 | Br 79% | 0.62 | 1.09 | 0.06 | 0.59 |
| 26 | 3.26 | Br 98% | 0.59 | 0.81 | 0.12 | 0.51 |
| 27 | 3.33 | Br 86% | 0.84 | 0.60 | 0.70 | 0.71 |
| 28 | 3.47 | Br 71% | 0.44 | 0.74 | 0.55 | 0.58 |
| 29 | 3.53 | Br 95% | 1.18 | 1.17 | 0.48 | 0.94 |
| 30 | 3.58 | Br 94% | 0.72 | 1.21 | 0.02 | 0.65 |
| 31 | 3.60 | Br 98% | 0.80 | 0.56 | 0.63 | 0.67 |
| 32 | 3.66 | Br 94% | 0.60 | 1.05 | 0.17 | 0.61 |
| 33 | 3.71 | Br 86% | 0.56 | 0.84 | 0.73 | 0.71 |
| 34 | 3.75 | Br 96% | 1.01 | 0.39 | 0.71 | 0.71 |
| 35 | 3.79 | Br 68% | −0.03 | 0.36 | 0.29 | 0.21 |
| 36 | 3.90 | Br 97% | 1.02 | 0.80 | 0.79 | 0.87 |
| 37 | 3.93 | Br 94% | 1.62 | 0.68 | 0.28 | 0.86 |
| 38 | 4.30 | Br 94% | 0.75 | 1.50 | 0.32 | 0.86 |
| 39 | 4.59 | Br 97% | 1.03 | 0.80 | 0.55 | 0.79 |
| 40 | 5.04 | Br 95% | 0.66 | 0.38 | 0.69 | 0.58 |
| 41 | 5.10 | Br 82% | 1.17 | 0.85 | 0.32 | 0.78 |
| 42 | 5.13 | Br 43% | 3.45 | 0.35 | 0.59 | 1.46 |
| 43 | 5.19 | Br 47% | 4.02 | 0.72 | 0.59 | 1.78 |
| 44 | 5.46 | Li 38% | 2.88 | 1.87 | 0.53 | 1.76 |
| 45 | 5.74 | Br 100% | 0.52 | 0.34 | 0.36 | 0.41 |
| 46 | 5.94 | Li 73% | 1.69 | 3.98 | 0.82 | 2.17 |
| 47 | 6.00 | Br 39% | 2.50 | 0.90 | 0.32 | 1.24 |
| 48 | 6.01 | Br 50% | 0.22 | 1.72 | 0.42 | 0.79 |
| 49 | 6.07 | Li 53% | 4.22 | 0.03 | 0.55 | 1.60 |
| 50 | 6.13 | Br 38% | 1.32 | 1.53 | 0.58 | 1.15 |
| 51 | 6.50 | Fe 41% | 0.36 | 1.62 | 0.36 | 0.78 |
| 52 | 6.57 | Li 37% | 0.63 | 2.44 | 0.48 | 1.18 |
| 53 | 7.07 | Li 78% | 1.45 | 3.08 | 0.34 | 1.62 |
| 54 | 7.16 | Li 76% | 3.01 | 1.23 | 0.41 | 1.55 |
| 55 | 7.23 | Li 35% | 1.72 | 0.67 | 0.21 | 0.86 |
| 56 | 7.75 | Li 72% | 3.53 | −0.20 | 0.22 | 1.18 |
| 57 | 8.02 | Li 71% | 0.46 | 2.95 | 0.42 | 1.28 |
| 58 | 8.16 | Li 77% | 0.59 | 2.93 | 0.41 | 1.31 |
| 59 | 8.20 | Li 63% | 0.35 | 2.55 | 0.36 | 1.09 |
| 60 | 8.57 | Li 70% | 1.78 | 1.08 | 0.29 | 1.05 |
| 61 | 8.66 | Li 53% | 1.00 | 1.56 | 0.09 | 0.88 |
| 62 | 8.86 | Li 80% | 2.28 | 0.84 | 0.11 | 1.08 |
| 63 | 9.36 | Li 93% | 0.31 | 2.41 | 0.35 | 1.02 |

Over the whole mesh, with the branches numbered by frequency at each wave vector:

| Branch | Range (THz) | Mean γ | Its standard deviation | Heat capacity at 300 K (k) | Mostly |
| --- | --- | --- | --- | --- | --- |
| 1 | 0.12 to 1.33 | 2.98 | 0.74 | 0.998 | Br 81% |
| 2 | 0.18 to 1.41 | 2.69 | 0.71 | 0.998 | Br 81% |
| 3 | 0.27 to 1.43 | 2.63 | 0.82 | 0.997 | Br 81% |
| 4 | 0.78 to 1.48 | 2.30 | 0.54 | 0.997 | Br 82% |
| 5 | 1.07 to 1.64 | 2.17 | 0.55 | 0.996 | Br 80% |
| 6 | 1.26 to 1.72 | 1.95 | 0.21 | 0.995 | Br 82% |
| 7 | 1.51 to 1.77 | 1.89 | 0.20 | 0.994 | Br 83% |
| 8 | 1.67 to 1.84 | 1.85 | 0.18 | 0.993 | Br 87% |
| 9 | 1.71 to 2.01 | 1.90 | 0.21 | 0.993 | Br 88% |
| 10 | 1.78 to 2.05 | 1.82 | 0.18 | 0.992 | Br 87% |
| 11 | 1.88 to 2.12 | 1.65 | 0.14 | 0.992 | Br 87% |
| 12 | 1.91 to 2.23 | 1.61 | 0.13 | 0.990 | Br 93% |
| 13 | 2.18 to 2.37 | 1.37 | 0.17 | 0.989 | Br 91% |
| 14 | 2.24 to 2.39 | 1.33 | 0.26 | 0.989 | Br 88% |
| 15 | 2.32 to 2.42 | 1.09 | 0.21 | 0.988 | Br 87% |
| 16 | 2.35 to 2.50 | 0.98 | 0.16 | 0.988 | Br 92% |
| 17 | 2.41 to 2.55 | 0.98 | 0.13 | 0.987 | Br 92% |
| 18 | 2.52 to 2.63 | 1.00 | 0.16 | 0.986 | Br 92% |
| 19 | 2.56 to 2.73 | 1.04 | 0.21 | 0.985 | Br 94% |
| 20 | 2.60 to 2.81 | 1.05 | 0.16 | 0.985 | Br 93% |
| 21 | 2.71 to 2.89 | 1.05 | 0.15 | 0.984 | Br 95% |
| 22 | 2.75 to 3.05 | 0.88 | 0.17 | 0.982 | Br 86% |
| 23 | 2.80 to 3.12 | 0.80 | 0.15 | 0.981 | Br 87% |
| 24 | 3.04 to 3.19 | 0.68 | 0.14 | 0.980 | Br 91% |
| 25 | 3.09 to 3.25 | 0.71 | 0.14 | 0.979 | Br 90% |
| 26 | 3.14 to 3.32 | 0.70 | 0.11 | 0.978 | Br 88% |
| 27 | 3.25 to 3.41 | 0.60 | 0.09 | 0.977 | Br 88% |
| 28 | 3.34 to 3.46 | 0.60 | 0.09 | 0.976 | Br 84% |
| 29 | 3.40 to 3.52 | 0.63 | 0.12 | 0.975 | Br 85% |
| 30 | 3.46 to 3.60 | 0.67 | 0.10 | 0.974 | Br 88% |
| 31 | 3.53 to 3.67 | 0.74 | 0.08 | 0.973 | Br 91% |
| 32 | 3.61 to 3.70 | 0.73 | 0.11 | 0.972 | Br 92% |
| 33 | 3.64 to 3.77 | 0.80 | 0.09 | 0.971 | Br 93% |
| 34 | 3.71 to 3.87 | 0.68 | 0.14 | 0.970 | Br 92% |
| 35 | 3.73 to 3.90 | 0.60 | 0.14 | 0.969 | Br 90% |
| 36 | 3.79 to 4.00 | 0.68 | 0.13 | 0.969 | Br 93% |
| 37 | 3.94 to 4.13 | 0.65 | 0.10 | 0.966 | Br 91% |
| 38 | 4.30 to 4.53 | 0.90 | 0.08 | 0.959 | Br 94% |
| 39 | 4.53 to 4.65 | 0.87 | 0.09 | 0.956 | Br 94% |
| 40 | 4.69 to 5.03 | 0.98 | 0.32 | 0.951 | Br 74% |
| 41 | 4.75 to 5.15 | 0.93 | 0.16 | 0.950 | Br 78% |
| 42 | 5.14 to 5.45 | 1.34 | 0.31 | 0.941 | Br 56% |
| 43 | 5.17 to 5.54 | 1.33 | 0.39 | 0.940 | Br 52% |
| 44 | 5.47 to 5.74 | 1.23 | 0.49 | 0.936 | Br 51% |
| 45 | 5.62 to 5.82 | 0.84 | 0.54 | 0.933 | Br 73% |
| 46 | 5.72 to 5.95 | 1.12 | 0.45 | 0.931 | Br 53% |
| 47 | 5.89 to 6.06 | 1.40 | 0.25 | 0.927 | Li 40% |
| 48 | 5.99 to 6.18 | 1.28 | 0.19 | 0.925 | Li 35% |
| 49 | 6.09 to 6.25 | 1.52 | 0.25 | 0.923 | Li 52% |
| 50 | 6.14 to 6.44 | 1.13 | 0.20 | 0.919 | Li 35% |
| 51 | 6.28 to 6.65 | 1.00 | 0.25 | 0.915 | Br 32% |
| 52 | 6.49 to 6.81 | 1.21 | 0.30 | 0.911 | Li 45% |
| 53 | 6.76 to 7.19 | 1.21 | 0.25 | 0.903 | Li 52% |
| 54 | 7.02 to 7.34 | 1.53 | 0.23 | 0.898 | Li 75% |
| 55 | 7.21 to 7.71 | 1.28 | 0.18 | 0.892 | Li 65% |
| 56 | 7.36 to 7.94 | 1.26 | 0.12 | 0.884 | Li 69% |
| 57 | 7.84 to 8.19 | 1.14 | 0.18 | 0.874 | Li 64% |
| 58 | 7.92 to 8.40 | 1.11 | 0.13 | 0.869 | Li 66% |
| 59 | 8.12 to 8.59 | 1.05 | 0.11 | 0.864 | Li 65% |
| 60 | 8.31 to 8.71 | 1.07 | 0.09 | 0.858 | Li 72% |
| 61 | 8.47 to 9.04 | 1.06 | 0.08 | 0.852 | Li 74% |
| 62 | 8.57 to 9.12 | 1.04 | 0.07 | 0.847 | Li 76% |
| 63 | 8.99 to 9.55 | 0.99 | 0.05 | 0.834 | Li 86% |

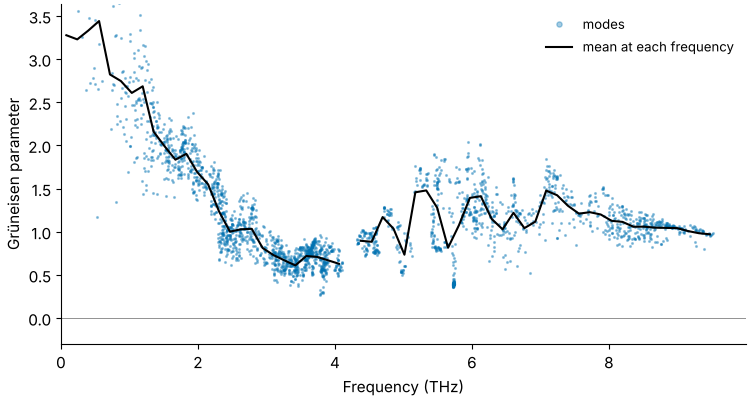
The volume Grüneisen parameters of 2,500 modes of F3 picked at random from the mesh, of which 20 lie outside the plot. A positive one softens as the crystal swells. Modes with a negative one hold 0.0% of the heat capacity at 300 K.

#### Expansion to first order

Warming at a fixed cell builds up a thermal pressure, positive in compression, whose slope with temperature is Σ c·γᵢ/V over the modes, where c is a mode's heat capacity. Letting the cell yield turns that into α = S·Σ c·γ/V. At 300 K, Cv = 2.8570 k per atom and V = 25.308 Å³ per atom, so Cv/V = 1.5586 MPa/K.

| Direction | γ, weighted by heat capacity | Thermal pressure's slope (MPa/K) | α (10⁻⁶/K) |
| --- | --- | --- | --- |
| xx | 1.471 | 2.292 | 29.88 |
| yy | 1.409 | 2.196 | 33.26 |
| zz | 0.772 | 1.203 | 32.95 |
| yz | 0.000 | 0.000 | 0.00 |
| xz | 0.007 | 0.010 | 5.10 |
| xy | 0.000 | 0.000 | 0.00 |

The first three add up to a volume coefficient of 96.1×10⁻⁶/K, and the shears are engineering strains. The tensor's principal values are 28.4, 33.3, 34.4×10⁻⁶/K. Zero-point motion alone swells the static cell by 0.87% in volume. The heat capacity at constant pressure adds T·V·α·C·α, which is 0.0997 k per atom at 300 K.

| T (K) | γ = αBV/Cv | α along a (10⁻⁶/K) | along b | along c | α volume | Volume over the static one (%) | Cp (J/(K mol of atoms)) |
| --- | --- | --- | --- | --- | --- | --- | --- |
| 30 | 1.681 | 6.48 | 7.72 | 15.50 | 31.74 | 0.911 | 4.916 |
| 40 | 1.450 | 9.67 | 11.03 | 19.04 | 41.99 | 0.948 | 7.546 |
| 50 | 1.324 | 12.51 | 13.86 | 21.61 | 50.31 | 0.994 | 9.911 |
| 75 | 1.181 | 18.16 | 19.59 | 25.61 | 65.65 | 1.141 | 14.543 |
| 100 | 1.124 | 22.00 | 23.79 | 27.72 | 75.70 | 1.318 | 17.671 |
| 125 | 1.096 | 24.54 | 26.73 | 28.92 | 82.29 | 1.516 | 19.765 |
| 150 | 1.080 | 26.24 | 28.76 | 29.65 | 86.68 | 1.728 | 21.195 |
| 200 | 1.064 | 28.23 | 31.19 | 30.44 | 91.82 | 2.175 | 22.941 |
| 250 | 1.056 | 29.27 | 32.50 | 30.83 | 94.53 | 2.642 | 23.938 |
| 300 | 1.051 | 29.88 | 33.26 | 31.05 | 96.09 | 3.119 | 24.583 |
| 350 | 1.049 | 30.26 | 33.75 | 31.19 | 97.08 | 3.602 | 25.046 |
| 400 | 1.047 | 30.51 | 34.07 | 31.28 | 97.73 | 4.089 | 25.405 |
| 450 | 1.046 | 30.69 | 34.29 | 31.34 | 98.18 | 4.579 | 25.702 |
| 500 | 1.045 | 30.82 | 34.45 | 31.39 | 98.51 | 5.071 | 25.960 |

Under 30 K the mesh is too coarse for the few modes that count. By 600 K the strain from warming has passed 1.7% in the mean or 3% in one direction, and a theory of first order gives no value.

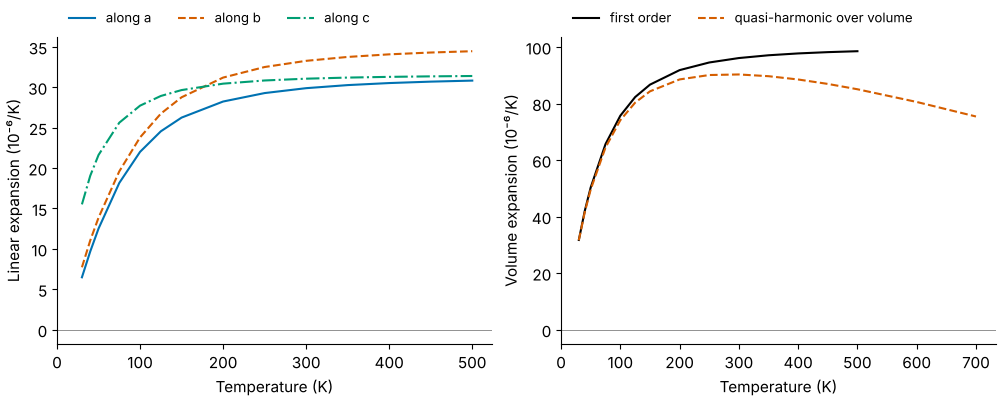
The coefficients of thermal expansion of F3, along the conventional cell's axes to first order (left) and of its volume (right). The first-order curves end before the strain from warming passes 1.7% in the mean or 3% in one direction. The quasi-harmonic curve ends where its least free energy leaves the volumes in the fit, or at 1,000 K.

#### The quasi-harmonic approximation over volume

At each of these volumes the cell's shape and the atoms were relaxed in the static potential, and the phonons were calculated again. Energies are in meV per atom, the static one being measured from the static minimum.

| Change (%) | Volume (Å³/atom) | Static energy | Static pressure (GPa) | Lowest mode (THz) | Mean (THz) | Phonons' free energy at 0 K | 300 K | 600 K | 900 K | In the fit |
| --- | --- | --- | --- | --- | --- | --- | --- | --- | --- | --- |
| −3.5 | 24.423 | 1.87 | 0.722 | 0.14 | 4.434 | 27.51 | −36.87 | −184.34 | −371.72 | yes |
| −2.0 | 24.802 | 0.58 | 0.381 | 0.13 | 4.369 | 27.10 | −38.23 | −186.98 | −375.65 | yes |
| −1.0 | 25.055 | 0.14 | 0.180 | 0.12 | 4.326 | 26.84 | −39.14 | −188.74 | −378.28 | yes |
| 0.0 | 25.308 | 0.00 | 0.000 | 0.12 | 4.286 | 26.59 | −40.02 | −190.45 | −380.83 | yes |
| 1.0 | 25.562 | 0.13 | −0.161 | 0.11 | 4.250 | 26.37 | −40.83 | −192.03 | −383.18 | yes |
| 2.0 | 25.815 | 0.50 | −0.304 | 0.11 | 4.216 | 26.15 | −41.61 | −193.55 | −385.46 | yes |
| 3.5 | 26.194 | 1.44 | −0.488 | 0.10 | 4.171 | 25.87 | −42.66 | −195.59 | −388.50 | yes |
| 5.0 | 26.574 | 2.78 | −0.638 | 0.09 | 4.133 | 25.64 | −43.62 | −197.45 | −391.27 | yes |
| 7.0 | 27.080 | 5.05 | −0.787 | 0.08 | 4.093 | 25.39 | −44.70 | −199.58 | −394.46 | yes |
| 9.5 | 27.713 | 8.41 | −0.904 | 0.17i | 4.057 | 25.17 | −45.67 | −201.42 | −397.15 | no |

Modes that are imaginary or under 0.1 THz are left out of the sums, and take their entropy with them. So the fit uses the longest run of volumes round the static one in which a real lowest mode keeps a third of its frequency, the share that is left out changes by under 0.05%, the cell relaxed, and the results lie on smooth curves.

The static energy is fitted by a third-order Birch–Murnaghan curve, which gives the calculated pressures within 0.01 GPa, and the phonons' free energy by a parabola, which misses it at 300 K by at most 0.038 meV per atom. Their sum F is least at the equilibrium volume. There B = V·∂²F/∂V², α = (∂s/∂V)/B with s the entropy, and Cp = Cv + T·V·B·α².

| T (K) | Volume (Å³/atom) | B (GPa) | α volume (10⁻⁶/K) | The same to first order | Cp (J/(K mol of atoms)) |
| --- | --- | --- | --- | --- | --- |
| 0 | 25.5235 | 16.7 | 0.0 | 0.0 | 0.000 |
| 50 | 25.5547 | 16.5 | 49.6 | 50.3 | 10.001 |
| 75 | 25.5919 | 16.3 | 64.5 | 65.6 | 14.635 |
| 100 | 25.6364 | 16.2 | 74.1 | 75.7 | 17.748 |
| 125 | 25.6863 | 16.0 | 80.3 | 82.3 | 19.817 |
| 150 | 25.7388 | 15.9 | 84.3 | 86.7 | 21.216 |
| 200 | 25.8510 | 15.6 | 88.5 | 91.8 | 22.895 |
| 250 | 25.9666 | 15.3 | 90.1 | 94.5 | 23.818 |
| 300 | 26.0842 | 15.0 | 90.3 | 96.1 | 24.383 |
| 350 | 26.2018 | 14.8 | 89.7 | 97.1 | 24.759 |
| 400 | 26.3187 | 14.7 | 88.5 | 97.7 | 25.023 |
| 450 | 26.4350 | 14.5 | 86.9 | 98.2 | 25.216 |
| 500 | 26.5486 | 14.4 | 85.1 | 98.5 | 25.361 |
| 600 | 26.7698 | 14.3 | 80.6 | none | 25.552 |
| 700 | 26.9791 | 14.3 | 75.4 | none | 25.657 |

By 800 K the least free energy has left the volumes in the fit, and no value is given.

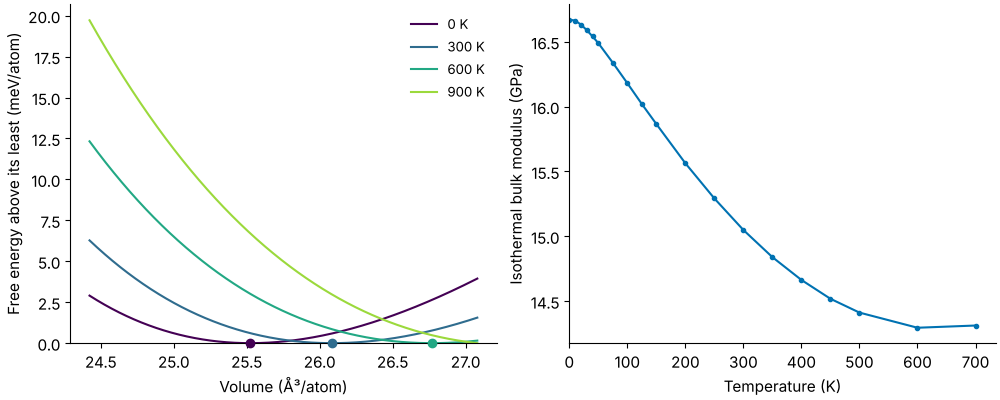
The fitted quasi-harmonic free energy of F3 against volume, each curve measured from its own lowest value, with a dot on each minimum that lies inside the range (left). The bulk modulus is the curvature at the minimum (right).

#### Error bars

The first-order calculation was repeated with a supercell of 126 atoms, a mesh of 10×8×4 and strains of ±1.0%. Its lowest mode is 0.10 THz. At 300 K the two runs give the following.

| Run | α along a (10⁻⁶/K) | along b | along c | α volume | γ = αBV/Cv | Static B (GPa) | Cp (J/(K mol of atoms)) | Entropy (J/(K mol of atoms)) |
| --- | --- | --- | --- | --- | --- | --- | --- | --- |
| Main | 29.88 | 33.26 | 31.05 | 96.09 | 1.05 | 17.05 | 24.58 | 39.05 |
| Repeated | 28.97 | 34.01 | 35.72 | 99.17 | 1.09 | 17.07 | 24.62 | 39.10 |

The fit over volume was repeated without an outer volume.

| Fit | B (GPa) | α volume (10⁻⁶/K) |
| --- | --- | --- |
| All volumes | 15.05 | 90.29 |
| Without the smallest | 15.32 | 88.72 |
| Without the largest | 14.91 | 91.94 |

The potential was tested against r²SCAN+rVV10 (with parallel spins, and no U) in a cell of 21 atoms of F3, at rest and with every atom moved at random by about 0.06 Å along each axis, one way and then the opposite way. The part of the forces that changes sign is harmonic, and the part that keeps its sign is anharmonic.

| Part | DFT's rms force (eV/Å) | The potential's over DFT's, by least squares | Rms miss |
| --- | --- | --- | --- |
| Harmonic | 0.3653 | 1.01 | 5% |
| Anharmonic | 0.1026 | 1.01 | 3% |

Scaling each set of constants to match DFT gives a further row. The expansion goes as the cubic constants over the square of the harmonic ones, γ as their plain ratio, B as the harmonic ones, and the entropy as −1.5R times their logarithm.

| Value | Source | Arithmetic | Change |
| --- | --- | --- | --- |
| Volume expansion, first order (10⁻⁶/K) | supercell, mesh and strain | 99.17 − 96.09 | 3.08 |
| Volume expansion, first order (10⁻⁶/K) | the two theories | 90.29 − 96.09 | −5.80 |
| Volume expansion, first order (10⁻⁶/K) | the potential against DFT | 96.09 × (1.01²/1.01 − 1) | 0.96 |
| Volume expansion, quasi-harmonic over volume (10⁻⁶/K) | the two theories | 96.09 − 90.29 | 5.80 |
| Volume expansion, quasi-harmonic over volume (10⁻⁶/K) | the fit's range | 91.94 − 90.29 | 1.65 |
| Volume expansion, quasi-harmonic over volume (10⁻⁶/K) | the potential against DFT | 90.29 × (1.01²/1.01 − 1) | 0.90 |
| Grüneisen parameter, αBV/Cv | supercell, mesh and strain | 1.09 − 1.05 | 0.04 |
| Grüneisen parameter, αBV/Cv | the two theories | −5.80 × 0.0109, which is BV/Cv in 10⁶ K | −0.06 |
| Grüneisen parameter, αBV/Cv | the potential against DFT | 1.05 × (1.01/1.01 − 1) | 0.00 |
| Cp (J/(K mol of atoms)) | supercell, mesh and strain | 24.62 − 24.58 | 0.04 |
| Cp (J/(K mol of atoms)) | the expansion's bar | 2 × 6.64/96.09 × 0.83, which is Cp − Cv | 0.11 |
| Vibrational entropy (J/(K mol of atoms)) | supercell, mesh and strain | 39.10 − 39.05 | 0.05 |
| Vibrational entropy (J/(K mol of atoms)) | the potential against DFT | 1.5R × ln 1.01 | 0.12 |
| Static bulk modulus (GPa) | supercell, mesh and strain | 17.07 − 17.05 | 0.02 |
| Static bulk modulus (GPa) | the potential against DFT | 17.05 × (1/1.01 − 1) | −0.17 |
| Bulk modulus, quasi-harmonic over volume (GPa) | the fit's range | 15.32 − 15.05 | 0.27 |
| Bulk modulus, quasi-harmonic over volume (GPa) | the potential against DFT | 15.05 × (1/1.01 − 1) | −0.15 |

A value's bar is the root of the sum of the squares of its changes, and at least one in the last place that is printed.

### The polymorph's values

| At 300 K | Value | Error bar | The bar covers |
| --- | --- | --- | --- |
| Volume expansion, first order (10⁻⁶/K) | 96.1 | ±6.6 | supercell, mesh and strain; the two theories; the potential against DFT |
| Volume expansion, quasi-harmonic over volume (10⁻⁶/K) | 90.3 | ±6.1 | the two theories; the fit's range; the potential against DFT |
| Grüneisen parameter, αBV/Cv | 1.05 | ±0.07 | supercell, mesh and strain; the two theories; the potential against DFT |
| Cp (J/(K mol of atoms)) | 24.58 | ±0.12 | supercell, mesh and strain; the expansion's bar |
| Vibrational entropy (J/(K mol of atoms)) | 39.05 | ±0.13 | supercell, mesh and strain; the potential against DFT |
| Static bulk modulus (GPa) | 17.1 | ±0.2 | supercell, mesh and strain; the potential against DFT |
| Bulk modulus, quasi-harmonic over volume (GPa) | 15.0 | ±0.3 | the fit's range; the potential against DFT |
| Cp (J/(g K)) | 0.375 | ±0.002 | supercell, mesh and strain; the expansion's bar |
| Debye temperature of the hot limit, from the mean square frequency (K) | 301 | not calculated | nothing |

The linear expansion of F3 at 300 K, to first order and in 10⁻⁶/K, is:

| Run | Along a | Along b | Along c | Least principal value | Middle | Greatest |
| --- | --- | --- | --- | --- | --- | --- |
| Main | 29.9 | 33.3 | 31.1 | 28.4 | 33.3 | 34.4 |
| Repeated with other settings | 29.0 | 34.0 | 35.7 | 28.9 | 34.0 | 36.2 |

As a test, six supercells were drawn from the harmonic phonons' own distribution of displacements, with zero-point motion. This is the rms force that the harmonic constants miss in them, as a share of the whole, at the first of 100, 300 and 600 K where it passes 40%. A large share need not shift an element's mean frequency much.

| T (K) | All atoms of F3 | Li | Fe | Br | Sn |
| --- | --- | --- | --- | --- | --- |
| 300 | 35% | 51% | 30% | 34% | 23% |
| 600 | 47% | 65% | 45% | 46% | 31% |

No bar covers anharmonicity beyond the quasi-harmonic level or the functional's error. The test against DFT enters only as overall ratios of the forces in a fixed cell, and strains nothing, so the potential's error can be far over these bars, most of all in the bulk modulus. The two runs' linear values differ by over half of their range, so the anisotropy isn't resolved. The potential has no spins, so magnetic order, its heat capacity and its coupling to the lattice are left out. In F3 47% of the rms force at 600 K isn't harmonic, so its values at that temperature and above are rough. For Li in F3 51% of the rms force isn't harmonic at 300 K, so that element's motion is rough from there. No separate long-range electric term is added to the phonons, so the splitting of longitudinal from transverse optical modes is missing at Γ and rough near it. Values above room temperature assume that the phase survives.

## Inelastic neutron scattering of polymorph F3

The phonons here are calculated in the learned interatomic potential that was used for the structure search.

A neutron that creates a phonon loses that phonon's energy, so the scattering at each momentum transfer Q maps the spectrum. For one mode of angular frequency ω and eigenvector e, the strength is |Σ b·exp(−Q·U·Q/2)·(Q·e)/√m|²·(n + 1)·ħ/(2ω). Σ runs over the primitive cell's N atoms, b is the natural element's coherent scattering length in pymatgen's table, U the atom's mean square displacement, m its mass and n the mode's occupation. The dynamical matrix is taken at Q with the atoms' positions in its phases, so e already holds the phase factor through which the atoms interfere. S(Q, E) is the sum of the strengths in an energy bin, averaged over the directions of Q, and divided by N and by the bin's width. Modes under 0.1 THz are left out.

Polymorph F3's values are those of ordering S18 (C2/m, 21 atoms) alone. It stands for 100% of the weight at 300 K, which is its own and that of any other orderings that weren't calculated and are assigned to it. It is periodic, so disorder among the sites isn't included.

### Polymorph F3

The phonons are the learned potential's, from a supercell of 189 atoms. In each of 40 shells of Q, 0.25 1/Å thick, 100 vectors were drawn at random. The table gives S(Q, E) in thousandths of fm² per meV and atom, averaged over ranges of Q in 1/Å. Empty rows are skipped. Below the optical modes the scattering comes from few of the vectors, and is the least sure. Warming fills the low modes, but its thermal factor also weakens every one-phonon line, so the warm spectrum can lie under the cold one at high energies.

| Energy (meV) | 20 K, Q 0 to 2 | 20 K, Q 2 to 4 | 20 K, Q 4 to 6 | 20 K, Q 6 to 8 | 20 K, Q 8 to 10 | 300 K, Q 2 to 10 |
| --- | --- | --- | --- | --- | --- | --- |
| 0.0 to 1.0 | 1.2 | 11.5 | 23.9 | 49.0 | 128.4 | 259.1 |
| 1.0 to 2.1 | 1.9 | 27.0 | 107.6 | 171.1 | 235.9 | 599.3 |
| 2.1 to 3.1 | 4.2 | 55.2 | 133.9 | 168.8 | 233.0 | 568.3 |
| 3.1 to 4.1 | 4.7 | 54.1 | 101.5 | 147.3 | 335.4 | 459.9 |
| 4.1 to 5.1 | 8.0 | 67.0 | 168.5 | 298.6 | 424.9 | 588.9 |
| 5.1 to 6.2 | 8.0 | 87.3 | 189.3 | 317.3 | 444.1 | 564.8 |
| 6.2 to 7.2 | 7.4 | 80.3 | 167.3 | 285.3 | 444.7 | 462.5 |
| 7.2 to 8.2 | 8.9 | 78.2 | 191.3 | 348.0 | 554.4 | 473.4 |
| 8.2 to 9.2 | 6.3 | 45.6 | 115.0 | 203.7 | 320.4 | 250.0 |
| 9.2 to 10.3 | 10.1 | 85.6 | 199.4 | 358.3 | 539.3 | 398.0 |
| 10.3 to 11.3 | 8.8 | 56.0 | 152.0 | 289.6 | 414.3 | 281.4 |
| 11.3 to 12.3 | 4.2 | 37.0 | 92.4 | 155.8 | 233.2 | 156.3 |
| 12.3 to 13.4 | 6.2 | 48.8 | 119.8 | 221.7 | 328.1 | 199.9 |
| 13.4 to 14.4 | 5.7 | 45.1 | 115.4 | 210.0 | 311.1 | 177.6 |
| 14.4 to 15.4 | 6.4 | 45.0 | 130.5 | 231.6 | 342.7 | 182.8 |
| 15.4 to 16.4 | 4.0 | 35.9 | 95.4 | 184.9 | 268.7 | 142.1 |
| 16.4 to 17.5 | 1.0 | 10.4 | 28.2 | 53.5 | 70.6 | 39.6 |
| 17.5 to 18.5 | 1.0 | 6.8 | 18.1 | 32.2 | 58.4 | 24.8 |
| 18.5 to 19.5 | 1.7 | 12.5 | 34.3 | 59.5 | 82.9 | 42.2 |
| 19.5 to 20.5 | 2.7 | 12.6 | 31.5 | 60.6 | 87.3 | 41.5 |
| 20.5 to 21.6 | 2.0 | 9.6 | 26.7 | 44.2 | 75.4 | 31.4 |
| 21.6 to 22.6 | 2.6 | 10.6 | 32.0 | 61.4 | 85.0 | 35.1 |
| 22.6 to 23.6 | 2.8 | 13.7 | 31.9 | 70.6 | 95.7 | 39.0 |
| 23.6 to 24.7 | 3.6 | 17.4 | 50.3 | 88.1 | 132.4 | 52.6 |
| 24.7 to 25.7 | 3.3 | 15.6 | 45.2 | 77.4 | 109.7 | 43.2 |
| 25.7 to 26.7 | 1.8 | 7.8 | 24.6 | 43.0 | 61.1 | 23.7 |
| 26.7 to 27.7 | 2.3 | 10.2 | 29.9 | 52.9 | 70.2 | 28.5 |
| 27.7 to 28.8 | 1.1 | 5.3 | 12.1 | 22.2 | 32.1 | 11.9 |
| 28.8 to 29.8 | 1.3 | 8.3 | 20.6 | 36.4 | 49.7 | 17.4 |
| 29.8 to 30.8 | 1.0 | 5.9 | 15.3 | 24.3 | 33.7 | 11.7 |
| 30.8 to 31.8 | 0.8 | 4.3 | 10.2 | 19.4 | 30.1 | 9.1 |
| 31.8 to 32.9 | 0.8 | 4.0 | 9.9 | 14.3 | 24.8 | 7.7 |
| 32.9 to 33.9 | 1.6 | 8.5 | 20.9 | 36.9 | 51.8 | 17.7 |
| 33.9 to 34.9 | 1.3 | 8.1 | 21.2 | 33.4 | 48.6 | 16.1 |
| 34.9 to 36.0 | 1.3 | 7.7 | 19.3 | 29.9 | 44.9 | 14.3 |
| 36.0 to 37.0 | 0.8 | 5.5 | 12.1 | 23.4 | 27.9 | 9.6 |
| 37.0 to 38.0 | 0.4 | 2.6 | 6.5 | 10.2 | 13.8 | 4.4 |
| 38.0 to 39.0 | 0.4 | 2.2 | 4.8 | 8.7 | 9.4 | 3.3 |
| 39.0 to 40.1 | 0.1 | 0.8 | 2.1 | 2.8 | 4.1 | 1.3 |

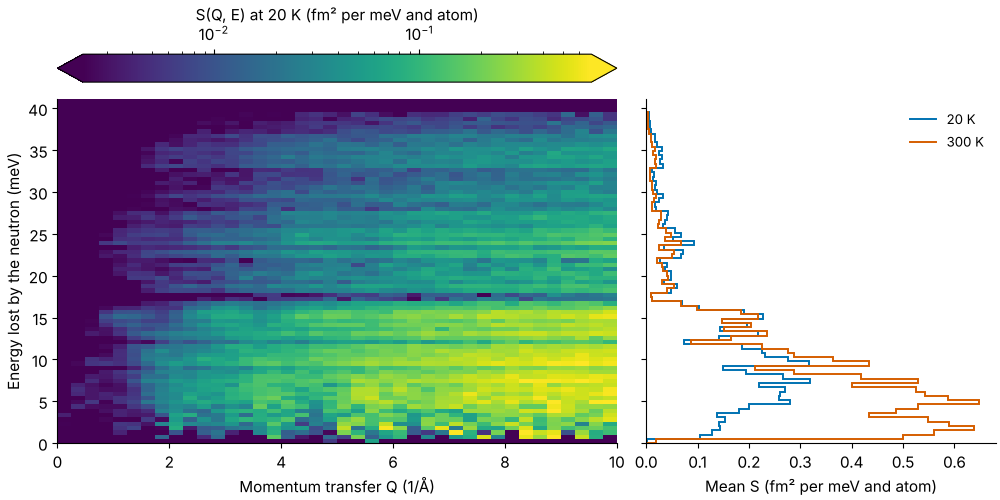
The coherent one-phonon scattering by a powder of F3 at 20 K (left, on a logarithmic scale), and its mean over Q from 2 to 10 1/Å at two temperatures (right). The speckle comes from sampling 100 vectors in each shell of Q.

These are the peaks of the mean spectrum at 20 K. A peak is a bin, 0.51 meV wide, that stands over three combined standard errors above the dip between it and any higher one. The search starts after the first bin that lies wholly above 0.1 THz, and at most the ten highest are listed.

| Energy (meV) | THz | S (fm² per meV and atom) | Standard error of S over ten batches of directions |
| --- | --- | --- | --- |
| 4.9 | 1.18 | 0.2796 | ±0.0067 |
| 7.4 | 1.80 | 0.3192 | ±0.0064 |
| 9.5 | 2.30 | 0.3163 | ±0.0098 |
| 13.1 | 3.17 | 0.2181 | ±0.0048 |
| 14.1 | 3.42 | 0.1964 | ±0.0044 |
| 15.2 | 3.66 | 0.2275 | ±0.0050 |
| 18.7 | 4.53 | 0.0609 | ±0.0008 |
| 22.9 | 5.53 | 0.0719 | ±0.0039 |
| 23.9 | 5.77 | 0.0923 | ±0.0021 |
| 24.9 | 6.02 | 0.0684 | ±0.0027 |

### Limits

As a test, six supercells were drawn from the harmonic phonons' own distribution of displacements, with zero-point motion. This is the rms force that the harmonic constants miss in them, as a share of the whole, at the first of 100, 300 and 600 K where it passes 40%. A large share need not shift an element's mean frequency much.

| T (K) | All atoms of F3 | Li | Fe | Br | Sn |
| --- | --- | --- | --- | --- | --- |
| 300 | 35% | 51% | 30% | 34% | 23% |
| 600 | 47% | 65% | 45% | 46% | 31% |

The bars cover the sampling alone. Incoherent scattering, absorption, scattering by several phonons and the modes' widths are left out, as is which Q and E an instrument can reach. In F3 47% of the rms force at 600 K isn't harmonic, so its values at that temperature and above are rough. For Li in F3 51% of the rms force isn't harmonic at 300 K, so that element's motion is rough from there. No separate long-range electric term is added to the phonons, so the splitting of longitudinal from transverse optical modes is missing at Γ and rough near it. The potential has no spins, and magnetic scattering is left out.

## Powder patterns and thermal motion of polymorph F3

DFT here is VASP in r²SCAN+rVV10.

The phonons here are calculated in the learned interatomic potential that was used for the structure search.

A powder pattern is how a laboratory would recognise the phase. The lines' places follow from the cell by Bragg's law, λ = 2d sin θ, and their strengths from the structure factor F = Σ f·exp(−2π² g·U·g)·exp(2πi g·r), summed over the atoms. Here g is the reciprocal vector of length 1/d, r an atom's place, U its tensor of mean square displacements, and f its scattering strength. For X-rays f starts at the atomic number and falls with sin θ/λ, and for neutrons it's a fixed length, which doesn't grow with the atomic number. Both come from standard tables for neutral, natural atoms. The wavelength is set to λ = 1.5406 Å (copper Kα₁) throughout.

Polymorph F3's values are those of ordering S18 (C2/m, 21 atoms) alone. It stands for 100% of the weight at 300 K, which is its own and that of any other orderings that weren't calculated and are assigned to it. It is periodic, so disorder among the sites isn't included.

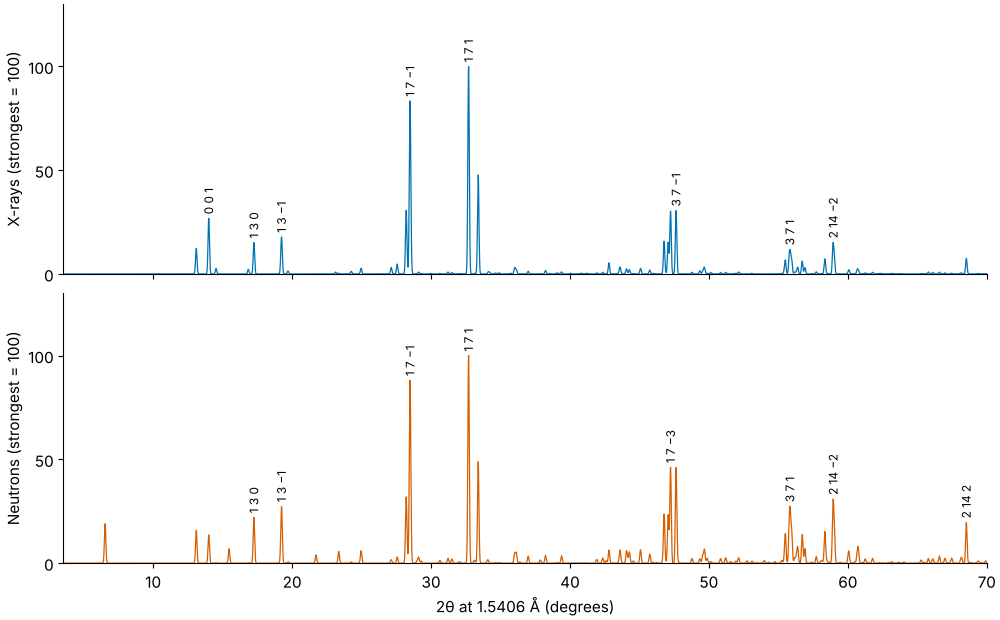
The calculated powder pattern of F3, for X-rays (top) and neutrons (bottom). Lines are given a full width of 0.12°, and some strong peaks are labelled, in the conventional cell of F3, by the reflection that adds the most at their top.

### Polymorph F3

DFT's static cell, in C2/m, has a = 6.520, b = 26.712 and c = 6.591 Å, with α = 90.0°, β = 108.3° and γ = 90.0°. The thermal strain comes from the learned potential's phonons in twelve strained cells. To first order it is the elastic compliance times Σ E·γ/V, where E is a mode's energy with its zero-point part, γ its Grüneisen tensor and V the volume. At 300 K that gives 0.99%, 1.11% and 0.96% along a, b and c. The cell then has a = 6.585, b = 27.010 and c = 6.655 Å, with α = 90.0°, β = 108.2° and γ = 90.0°, which is 3.2% larger in volume. The fractional coordinates are left as DFT's.

#### Thermal motion

An atom of mass m has U = Σ E·e·e*/(m·ω²), averaged over the mesh's wave vectors and summed over the branches, where E is a mode's energy with its zero-point part and e the atom's part of its eigenvector. These come from the learned potential's harmonic phonons, on a mesh of 12×12×6. A finite mesh misses a little of the longest waves' motion. At 300 K the distinct sites have the following, in Å², with B = 8π²U for the mean.

| Element and Wyckoff letter | x | y | z | Least U | Middle | Greatest | Mean U | B |
| --- | --- | --- | --- | --- | --- | --- | --- | --- |
| Li h | 0.5000 | 0.8565 | 0.5000 | 0.0262 | 0.0303 | 0.0514 | 0.0360 | 2.84 |
| Li h | 0.5000 | 0.5737 | 0.5000 | 0.0258 | 0.0283 | 0.0470 | 0.0337 | 2.66 |
| Fe h | 0.5000 | 0.7089 | 0.5000 | 0.0142 | 0.0153 | 0.0232 | 0.0176 | 1.39 |
| Br j | 0.7613 | 0.5703 | 0.2571 | 0.0142 | 0.0205 | 0.0226 | 0.0191 | 1.51 |
| Br j | 0.7490 | 0.7821 | 0.7287 | 0.0145 | 0.0159 | 0.0212 | 0.0172 | 1.36 |
| Br j | 0.7295 | 0.6477 | 0.7432 | 0.0158 | 0.0210 | 0.0236 | 0.0201 | 1.59 |
| Br i | 0.2499 | 0.0000 | 0.7401 | 0.0133 | 0.0206 | 0.0222 | 0.0187 | 1.48 |
| Sn d | 0.5000 | 0.0000 | 0.5000 | 0.0117 | 0.0131 | 0.0175 | 0.0141 | 1.11 |

| T (K) | Mean U of Li | Mean U of Fe | Mean U of Br | Mean U of Sn |
| --- | --- | --- | --- | --- |
| 0 | 0.0114 | 0.0026 | 0.0025 | 0.0016 |
| 100 | 0.0159 | 0.0064 | 0.0067 | 0.0050 |
| 200 | 0.0247 | 0.0119 | 0.0127 | 0.0095 |
| 300 | 0.0348 | 0.0176 | 0.0188 | 0.0141 |
| 400 | 0.0453 | 0.0233 | 0.0250 | 0.0187 |
| 600 | 0.0668 | 0.0348 | 0.0373 | 0.0280 |
| 900 | 0.0994 | 0.0520 | 0.0559 | 0.0420 |

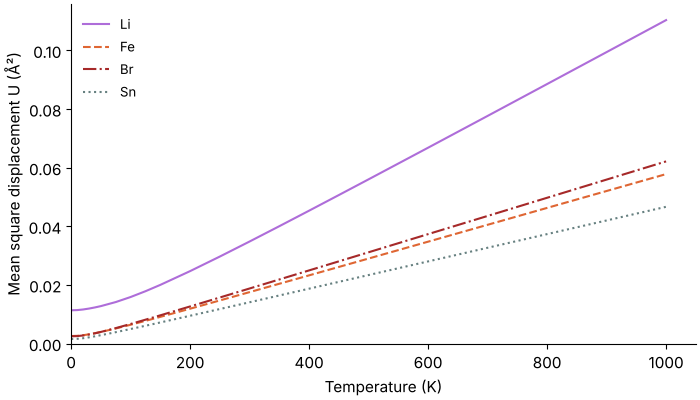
The harmonic mean square displacement along one direction in F3, averaged over directions and over each element's atoms. What remains at 0 K is zero-point motion.

#### The strongest X-ray line, worked through

For 1 7 1, d = 2.7364 Å, so 2θ = 32.70° and sin θ/λ = 0.1827 per Å. Each element's sum is over its atoms in the calculated cell of 21, and holds their phases and thermal factors.

| Element | f (electrons) | Sum, real part | Imaginary part |
| --- | --- | --- | --- |
| Li | 1.79 | 3.644 | 0.000 |
| Fe | 20.65 | 1.857 | 0.000 |
| Br | 28.53 | 13.058 | 0.000 |
| Sn | 41.33 | 0.963 | 0.000 |

Adding f times each sum gives |F| = 457.2 electrons. The line's strength is |F|² times the number of equivalent reflections, 4, times the Lorentz and polarisation factor (1 + cos²2θ)/(sin²θ·cos θ) = 22.5. Neutrons have the same form without the factor 1 + cos²2θ.

#### Lines

From 2θ = 3.1° to 70°, 101 distinct reflections reach 1% of the strongest for X-rays or for neutrons. Reflections that overlap are listed apart.

| h k l | d (Å) | 2θ (°) | Equivalents | X-ray F (electrons) | X-ray strength (strongest = 100) | Neutron F (fm) | Neutron strength (strongest = 100) |
| --- | --- | --- | --- | --- | --- | --- | --- |
| 0 2 0 | 13.5051 | 6.54 | 2 | 2.3 | 0.0 | 13.4 | 19.0 |
| 0 4 0 | 6.7525 | 13.10 | 2 | 87.6 | 12.3 | 24.4 | 15.8 |
| 0 0 1 | 6.3217 | 14.00 | 2 | 138.2 | 26.8 | 24.2 | 13.6 |
| 1 1 0 | 6.0938 | 14.52 | 4 | 31.9 | 2.6 | 2.1 | 0.2 |
| 0 2 1 | 5.7255 | 15.46 | 4 | 2.9 | 0.0 | 13.5 | 6.9 |
| 1 1 −1 | 5.2595 | 16.84 | 4 | 33.7 | 2.2 | 2.6 | 0.2 |
| 1 3 0 | 5.1370 | 17.25 | 4 | 90.9 | 15.1 | 26.8 | 22.1 |
| 0 4 1 | 4.6149 | 19.22 | 4 | 73.2 | 7.9 | 21.9 | 12.0 |
| 1 3 −1 | 4.6070 | 19.25 | 4 | 86.5 | 10.9 | 26.0 | 16.8 |
| 0 6 0 | 4.5017 | 19.71 | 2 | 45.4 | 1.4 | 7.3 | 0.6 |
| 1 5 0 | 4.0884 | 21.72 | 4 | 0.2 | 0.0 | 14.2 | 3.9 |
| 1 5 −1 | 3.8056 | 23.36 | 4 | 18.6 | 0.3 | 18.2 | 5.6 |
| 0 6 1 | 3.6670 | 24.25 | 4 | 38.2 | 1.3 | 6.1 | 0.6 |
| 1 3 1 | 3.5642 | 24.96 | 4 | 56.6 | 2.7 | 20.0 | 6.0 |
| 1 7 0 | 3.2840 | 27.13 | 4 | 66.8 | 3.2 | 11.4 | 1.7 |
| 2 0 −1 | 3.2333 | 27.57 | 2 | 109.3 | 4.1 | 21.4 | 2.8 |
| 0 0 2 | 3.1609 | 28.21 | 2 | 304.8 | 30.5 | 73.0 | 31.7 |
| 1 7 −1 | 3.1320 | 28.48 | 4 | 304.9 | 59.9 | 73.6 | 63.3 |
| 2 0 0 | 3.1275 | 28.52 | 2 | 304.8 | 29.8 | 73.4 | 31.4 |
| 0 2 2 | 3.0777 | 28.99 | 4 | 11.5 | 0.1 | 9.9 | 1.1 |
| 1 3 −2 | 3.0660 | 29.10 | 4 | 37.7 | 0.9 | 15.9 | 2.8 |
| 2 4 −1 | 2.9163 | 30.63 | 4 | 22.3 | 0.3 | 11.3 | 1.3 |
| 0 4 2 | 2.8628 | 31.22 | 4 | 41.5 | 0.9 | 15.6 | 2.4 |
| 2 4 0 | 2.8379 | 31.50 | 4 | 36.0 | 0.7 | 14.5 | 2.0 |
| 1 7 1 | 2.7364 | 32.70 | 4 | 457.2 | 100.0 | 105.3 | 100.0 |
| 0 10 0 | 2.7010 | 33.14 | 2 | 31.4 | 0.2 | 15.7 | 1.1 |
| 2 0 −2 | 2.6811 | 33.39 | 2 | 456.7 | 47.7 | 106.2 | 48.8 |
| 2 2 −2 | 2.6298 | 34.07 | 4 | 2.5 | 0.0 | 12.0 | 1.2 |
| 2 4 −2 | 2.4919 | 36.01 | 4 | 71.7 | 2.0 | 23.4 | 4.1 |
| 0 10 1 | 2.4838 | 36.13 | 4 | 72.2 | 2.0 | 25.7 | 5.0 |
| 1 3 2 | 2.4283 | 36.99 | 4 | 59.4 | 1.3 | 21.5 | 3.3 |
| 1 9 1 | 2.3742 | 37.86 | 4 | 16.2 | 0.1 | 14.9 | 1.5 |
| 2 4 1 | 2.3518 | 38.24 | 4 | 70.1 | 1.7 | 23.2 | 3.6 |
| 1 11 0 | 2.2857 | 39.39 | 4 | 55.7 | 1.0 | 18.4 | 2.2 |
| 1 5 2 | 2.2850 | 39.40 | 4 | 5.3 | 0.0 | 14.8 | 1.4 |
| 1 3 −3 | 2.1532 | 41.92 | 4 | 43.4 | 0.5 | 17.7 | 1.8 |
| 3 3 −1 | 2.1321 | 42.36 | 4 | 54.6 | 0.8 | 21.1 | 2.5 |
| 0 12 1 | 2.1205 | 42.60 | 4 | 1.5 | 0.0 | 14.7 | 1.2 |
| 1 7 2 | 2.1109 | 42.80 | 4 | 142.2 | 5.3 | 33.8 | 6.3 |
| 1 11 1 | 2.0751 | 43.58 | 4 | 85.0 | 1.8 | 26.3 | 3.7 |
| 2 0 −3 | 2.0734 | 43.62 | 2 | 107.9 | 1.5 | 25.4 | 1.7 |
| 2 10 −1 | 2.0729 | 43.63 | 4 | 32.7 | 0.3 | 16.4 | 1.4 |
| 0 10 2 | 2.0534 | 44.06 | 4 | 96.1 | 2.3 | 32.8 | 5.6 |
| 2 2 −3 | 2.0493 | 44.16 | 4 | 14.8 | 0.1 | 16.1 | 1.4 |
| 2 10 0 | 2.0442 | 44.27 | 4 | 91.9 | 2.1 | 32.0 | 5.3 |
| 3 3 −2 | 2.0095 | 45.08 | 4 | 103.8 | 2.5 | 34.2 | 5.9 |
| 2 4 −3 | 1.9820 | 45.74 | 4 | 91.7 | 1.9 | 29.6 | 4.3 |
| 2 0 2 | 1.9406 | 46.77 | 2 | 381.2 | 15.7 | 99.5 | 23.5 |
| 0 14 0 | 1.9293 | 47.06 | 2 | 377.5 | 15.2 | 97.5 | 22.3 |
| 3 5 −2 | 1.9260 | 47.15 | 4 | 14.6 | 0.0 | 17.5 | 1.4 |
| 1 7 −3 | 1.9227 | 47.24 | 4 | 377.7 | 30.2 | 98.7 | 45.4 |
| 3 7 −1 | 1.9076 | 47.63 | 4 | 382.0 | 30.3 | 99.8 | 45.8 |
| 2 10 −2 | 1.9028 | 47.76 | 4 | 28.9 | 0.2 | 15.4 | 1.1 |
| 2 4 2 | 1.8651 | 48.79 | 4 | 63.3 | 0.8 | 22.4 | 2.2 |
| 0 14 1 | 1.8453 | 49.35 | 4 | 89.8 | 1.5 | 20.8 | 1.9 |
| 2 10 1 | 1.8382 | 49.55 | 4 | 77.3 | 1.1 | 28.7 | 3.5 |
| 3 7 0 | 1.8343 | 49.66 | 4 | 124.0 | 2.9 | 30.9 | 4.1 |
| 0 12 2 | 1.8335 | 49.69 | 4 | 37.4 | 0.3 | 24.1 | 2.5 |
| 2 12 0 | 1.8269 | 49.88 | 4 | 34.8 | 0.2 | 23.7 | 2.4 |
| 1 3 3 | 1.7946 | 50.84 | 4 | 62.4 | 0.7 | 23.4 | 2.2 |
| 3 3 1 | 1.7823 | 51.21 | 4 | 54.2 | 0.5 | 21.6 | 1.9 |
| 1 11 2 | 1.7592 | 51.93 | 4 | 43.6 | 0.3 | 15.9 | 1.0 |
| 3 3 −3 | 1.7532 | 52.13 | 4 | 58.1 | 0.6 | 22.6 | 2.0 |
| 1 5 3 | 1.7344 | 52.74 | 4 | 14.9 | 0.0 | 16.9 | 1.1 |
| 3 5 −3 | 1.6969 | 53.99 | 4 | 14.4 | 0.0 | 17.2 | 1.1 |
| 0 10 3 | 1.6614 | 55.24 | 4 | 42.1 | 0.3 | 19.0 | 1.3 |
| 2 14 −1 | 1.6568 | 55.41 | 4 | 75.6 | 0.8 | 18.2 | 1.2 |
| 1 7 3 | 1.6545 | 55.50 | 4 | 210.8 | 6.5 | 62.5 | 13.9 |
| 0 14 2 | 1.6468 | 55.78 | 4 | 211.6 | 6.5 | 63.7 | 14.4 |
| 1 11 −3 | 1.6458 | 55.82 | 4 | 69.5 | 0.7 | 23.5 | 1.9 |
| 3 7 1 | 1.6448 | 55.85 | 4 | 211.6 | 6.5 | 63.1 | 14.1 |
| 2 10 −3 | 1.6447 | 55.86 | 4 | 86.7 | 1.1 | 32.0 | 3.6 |
| 2 14 0 | 1.6420 | 55.95 | 4 | 212.0 | 6.5 | 64.1 | 14.5 |
| 3 11 −1 | 1.6363 | 56.17 | 4 | 79.2 | 0.9 | 26.6 | 2.5 |
| 1 3 −4 | 1.6329 | 56.29 | 4 | 77.5 | 0.9 | 28.1 | 2.8 |
| 2 0 −4 | 1.6304 | 56.39 | 2 | 210.0 | 3.1 | 62.3 | 6.8 |
| 3 7 −3 | 1.6218 | 56.71 | 4 | 210.9 | 6.2 | 63.2 | 13.8 |
| 4 0 −2 | 1.6167 | 56.91 | 2 | 211.3 | 3.1 | 63.4 | 6.9 |
| 4 4 −1 | 1.5958 | 57.72 | 4 | 87.9 | 1.0 | 30.8 | 3.2 |
| 0 0 4 | 1.5804 | 58.34 | 2 | 323.9 | 6.9 | 92.7 | 14.2 |
| 3 11 −2 | 1.5788 | 58.40 | 4 | 76.8 | 0.8 | 26.2 | 2.3 |
| 2 14 −2 | 1.5660 | 58.93 | 4 | 324.9 | 13.5 | 91.9 | 27.5 |
| 4 0 0 | 1.5638 | 59.02 | 2 | 331.8 | 7.0 | 94.9 | 14.6 |
| 1 17 0 | 1.5399 | 60.03 | 4 | 65.0 | 0.5 | 27.2 | 2.3 |
| 2 0 3 | 1.5389 | 60.07 | 2 | 149.9 | 1.4 | 42.5 | 2.9 |
| 0 4 4 | 1.5388 | 60.08 | 4 | 47.1 | 0.3 | 18.4 | 1.1 |
| 1 7 −4 | 1.5252 | 60.67 | 4 | 119.7 | 1.7 | 33.6 | 3.5 |
| 4 4 0 | 1.5234 | 60.75 | 4 | 65.4 | 0.5 | 24.6 | 1.9 |
| 1 17 −1 | 1.5234 | 60.75 | 4 | 98.3 | 1.2 | 37.1 | 4.3 |
| 3 3 2 | 1.5123 | 61.24 | 4 | 65.7 | 0.5 | 25.6 | 2.0 |
| 0 18 0 | 1.5006 | 61.77 | 2 | 85.3 | 0.4 | 27.6 | 1.2 |
| 1 17 −2 | 1.4283 | 65.27 | 4 | 36.7 | 0.1 | 18.9 | 1.0 |
| 4 0 1 | 1.4182 | 65.80 | 2 | 135.3 | 0.9 | 39.7 | 2.2 |
| 2 14 −3 | 1.4124 | 66.10 | 4 | 80.0 | 0.6 | 22.0 | 1.3 |
| 4 10 −1 | 1.4033 | 66.59 | 4 | 89.4 | 0.8 | 34.8 | 3.3 |
| 2 10 −4 | 1.3958 | 66.99 | 4 | 73.7 | 0.5 | 29.4 | 2.3 |
| 4 10 −2 | 1.3872 | 67.46 | 4 | 64.4 | 0.4 | 27.2 | 2.0 |
| 1 11 −4 | 1.3755 | 68.12 | 4 | 63.6 | 0.4 | 22.8 | 1.4 |
| 1 19 −1 | 1.3741 | 68.19 | 4 | 46.6 | 0.2 | 28.0 | 2.1 |
| 2 14 2 | 1.3682 | 68.53 | 4 | 283.8 | 7.4 | 86.0 | 19.3 |
| 1 17 2 | 1.3443 | 69.92 | 4 | 42.9 | 0.2 | 21.0 | 1.1 |

### Limits

As a test, six supercells were drawn from the harmonic phonons' own distribution of displacements, with zero-point motion. This is the rms force that the harmonic constants miss in them, as a share of the whole, at the first of 100, 300 and 600 K where it passes 40%. A large share need not shift an element's mean frequency much.

| T (K) | All atoms of F3 | Li | Fe | Br | Sn |
| --- | --- | --- | --- | --- | --- |
| 300 | 35% | 51% | 30% | 34% | 23% |
| 600 | 47% | 65% | 45% | 46% | 31% |

Texture, absorption, anomalous scattering and diffuse scattering are left out. Each ordering is periodic, so lines that come only from its order would be weaker, broader or absent in a disordered sample. The neutron pattern is the nuclei's alone, with no magnetic lines. In F3 47% of the rms force at 600 K isn't harmonic, so its values at that temperature and above are rough. For Li in F3 51% of the rms force isn't harmonic at 300 K, so that element's motion is rough from there. No separate long-range electric term is added to the phonons, so the splitting of longitudinal from transverse optical modes is missing at Γ and rough near it. Fluorescence from Fe would raise the background at this wavelength (copper Kα₁).

## Local structure and the atoms' vibrations of polymorph F3

The phonons here are calculated in the learned interatomic potential that was used for the structure search.

Total scattering and X-ray absorption fine structure see distances between atoms, blurred by vibration. Neighbours tend to move together, so the blur is less than their separate motions would give. For two atoms joined by the unit vector d, the mean square relative displacement is σ² = d·U₁·d + d·U₂·d − 2⟨(d·u₁)(d·u₂)⟩, where U is an atom's own mean square displacement and the last term is summed over all the phonons with their phases.

Polymorph F3's values are those of ordering S18 (C2/m, 21 atoms) alone. It stands for 100% of the weight at 300 K, which is its own and that of any other orderings that weren't calculated and are assigned to it. It is periodic, so disorder among the sites isn't included.

### Polymorph F3

The phonons are the learned potential's, from a supercell of 189 atoms and a mesh of 12×12×6 wave vectors. Distances are those of its static structure, with no thermal expansion.

#### Near contacts

Each row is a set of contacts that symmetry makes equal, in the first shell of its two elements. Two elements are listed if their shortest distance is within 1.25 times the larger of their nearest-neighbour distances. A shell ends at the widest gap in their distances that begins within 1.35 times the shortest. σ² is in Å². The last column is the share of the two atoms' separate motion at 300 K that their moving together removes.

| Pair | Length (Å) | In the primitive cell | σ² at 20 K | σ² at 100 K | σ² at 200 K | σ² at 300 K | σ² at 450 K | σ² at 600 K | Correlation |
| --- | --- | --- | --- | --- | --- | --- | --- | --- | --- |
| Li–Br | 2.666 | 4 | 0.0119 | 0.0141 | 0.0205 | 0.0283 | 0.0407 | 0.0535 | 50% |
| Li–Br | 2.668 | 4 | 0.0112 | 0.0131 | 0.0187 | 0.0257 | 0.0368 | 0.0483 | 50% |
| Li–Br | 2.669 | 4 | 0.0116 | 0.0135 | 0.0195 | 0.0268 | 0.0384 | 0.0504 | 52% |
| Li–Br | 2.700 | 4 | 0.0119 | 0.0143 | 0.0210 | 0.0291 | 0.0420 | 0.0552 | 46% |
| Li–Br | 2.703 | 4 | 0.0122 | 0.0147 | 0.0216 | 0.0300 | 0.0432 | 0.0569 | 46% |
| Li–Br | 2.708 | 4 | 0.0135 | 0.0166 | 0.0252 | 0.0354 | 0.0514 | 0.0677 | 43% |
| Fe–Br | 2.446 | 4 | 0.0024 | 0.0028 | 0.0040 | 0.0055 | 0.0079 | 0.0104 | 84% |
| Fe–Br | 2.557 | 4 | 0.0030 | 0.0039 | 0.0061 | 0.0087 | 0.0127 | 0.0168 | 73% |
| Fe–Br | 2.647 | 4 | 0.0035 | 0.0051 | 0.0087 | 0.0125 | 0.0184 | 0.0244 | 62% |
| Sn–Br | 2.576 | 2 | 0.0017 | 0.0020 | 0.0029 | 0.0040 | 0.0058 | 0.0077 | 85% |
| Sn–Br | 2.604 | 4 | 0.0018 | 0.0022 | 0.0033 | 0.0045 | 0.0066 | 0.0087 | 84% |

Where a shell is narrow, a measurement sees its thermal σ² and the static variance of its lengths added together. By kind, and split at any gap of over 0.2 Å, these are:

| Pair | Contacts in the primitive cell | Mean length (Å) | Static variance (Å²) | Thermal σ² at 20 K (Å²) | At 300 K | Range of lengths (Å) | Range of σ² at 300 K |
| --- | --- | --- | --- | --- | --- | --- | --- |
| Li–Br | 24 | 2.686 | 0.0003 | 0.0120 | 0.0292 | 2.666 to 2.708 | 0.0257 to 0.0354 |
| Fe–Br | 12 | 2.550 | 0.0068 | 0.0030 | 0.0089 | 2.446 to 2.647 | 0.0055 to 0.0125 |
| Sn–Br | 6 | 2.595 | 0.0002 | 0.0018 | 0.0044 | 2.576 to 2.604 | 0.0040 to 0.0045 |

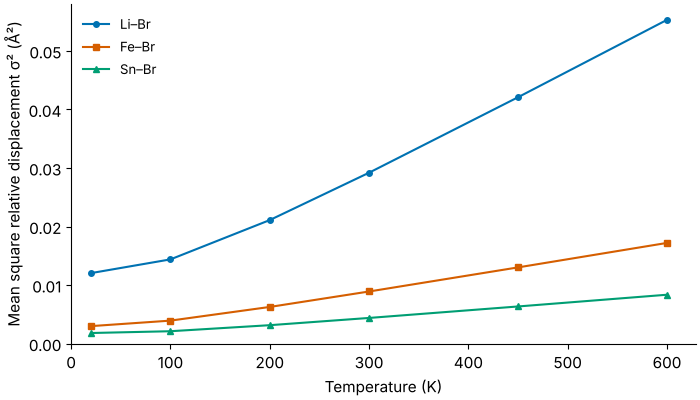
The mean σ² of each kind of near contact in F3. A stiff bond has a small value that rises slowly.

#### Pair distribution

Every pair within 13.5 Å adds a Gaussian of variance σ² at its distance. With ρᵢⱼ(r) the pairs of two elements per Å and per atom, each counted from both of its atoms, ρ the atoms per Å³ and w an element's weight, G(r) = Σ wᵢ·wⱼ·ρᵢⱼ(r)/(⟨w⟩²·r) − 4πr·ρ. Here ρ = 1/25.308. For X-rays w is taken as the atomic number, and for neutrons it is the natural element's scattering length in pymatgen's table. That length is negative for Li, whose pairs with the other elements give negative peaks. At 300 K, in 1/Å²:

| r (Å) | X-rays | neutrons |
| --- | --- | --- |
| 1.20 | −0.60 | −0.60 |
| 1.30 | −0.65 | −0.65 |
| 1.40 | −0.70 | −0.70 |
| 1.50 | −0.74 | −0.74 |
| 1.60 | −0.79 | −0.79 |
| 1.70 | −0.84 | −0.84 |
| 1.80 | −0.89 | −0.89 |
| 1.90 | −0.94 | −0.94 |
| 2.00 | −0.99 | −0.99 |
| 2.10 | −1.04 | −1.05 |
| 2.20 | −1.08 | −1.10 |
| 2.30 | −0.96 | −0.89 |
| 2.40 | −0.07 | 0.64 |
| 2.50 | 1.53 | 2.11 |
| 2.60 | 2.92 | 2.33 |
| 2.70 | 0.39 | −0.26 |
| 2.80 | −0.94 | −1.58 |
| 2.90 | −1.29 | −1.73 |
| 3.00 | −1.44 | −1.63 |
| 3.10 | −1.53 | −1.58 |
| 3.20 | −1.56 | −1.58 |
| 3.30 | −1.44 | −1.45 |
| 3.40 | −0.69 | −0.70 |
| 3.50 | 1.15 | 1.19 |
| 3.60 | 3.56 | 3.66 |
| 3.70 | 4.64 | 4.81 |
| 3.80 | 3.99 | 4.32 |
| 3.90 | 2.80 | 3.23 |
| 4.00 | 1.25 | 1.53 |
| 4.10 | −0.33 | −0.26 |
| 4.20 | −1.38 | −1.47 |
| 4.30 | −1.75 | −1.96 |
| 4.40 | −1.58 | −1.83 |
| 4.50 | −1.06 | −1.20 |
| 4.60 | −0.56 | −0.59 |
| 4.70 | −0.54 | −0.58 |
| 4.80 | −1.01 | −1.10 |
| 4.90 | −1.48 | −1.55 |
| 5.00 | −1.46 | −1.45 |
| 5.10 | −1.05 | −0.95 |
| 5.20 | −0.79 | −0.65 |
| 5.30 | −0.84 | −0.71 |
| 5.40 | −0.92 | −0.80 |
| 5.50 | −1.09 | −1.02 |
| 5.60 | −1.26 | −1.26 |
| 5.70 | −0.96 | −0.98 |
| 5.80 | −0.06 | −0.11 |
| 5.90 | 0.85 | 0.66 |
| 6.00 | 1.08 | 0.66 |
| 6.10 | 0.72 | 0.24 |
| 6.20 | 0.70 | 0.43 |
| 6.30 | 1.84 | 1.95 |
| 6.40 | 3.75 | 4.27 |
| 6.50 | 4.89 | 5.64 |
| 6.60 | 4.16 | 4.86 |
| 6.70 | 1.97 | 2.47 |
| 6.80 | −0.42 | −0.14 |
| 6.90 | −2.11 | −1.99 |
| 7.00 | −2.93 | −2.90 |
| 7.10 | −3.08 | −3.09 |
| 7.20 | −2.73 | −2.79 |
| 7.30 | −2.00 | −2.09 |
| 7.40 | −1.08 | −1.21 |
| 7.50 | −0.35 | −0.50 |
| 7.60 | −0.11 | −0.26 |
| 7.70 | −0.18 | −0.33 |
| 7.80 | −0.13 | −0.31 |
| 7.90 | 0.15 | −0.10 |
| 8.00 | 0.41 | 0.11 |

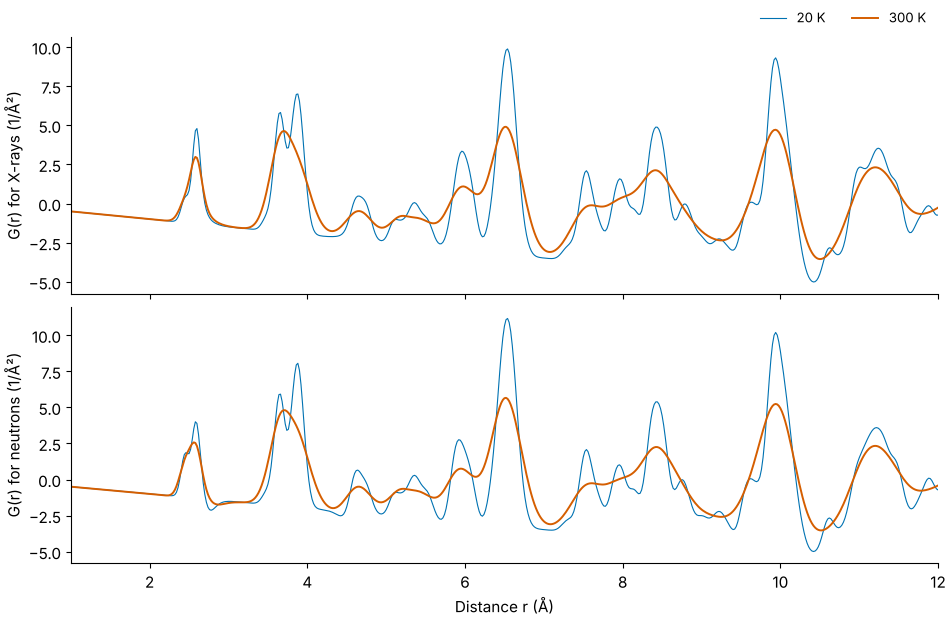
The reduced pair distribution function of F3 at 20 and 300 K, weighted for X-rays and for neutrons. The peaks' widths come from harmonic vibration alone, with no instrument's blur.

#### Kinetic energies and isotopes

An atom's kinetic energy K is half of its share of every mode's energy, and its mean force constant is its mass times its mean square angular frequency. K exceeds the classical 3kT/2 by an amount that, when hot, goes as the force constant over the mass, so among one element's sites the stiffest draws the heavy isotopes most. Modes too soft to count elsewhere are given their classical energy here. For a nominal isotope one unit heavier than the element's mean mass m, whether or not it has one, ln β = (K/kT − 3/2)/(m + 1), to first order in the mass. For the first site below at 300 K that is (42.982/25.852 − 1.5)/(6.94 + 1) = 20.48×10⁻³. Between two phases at equilibrium the difference of their 1000 ln β is the vibrational part of the fractionation, per thousand. In the heaviest elements the nucleus's size matters more.

| Element | Atoms | Nearest neighbour (Å) | K at 20 K (meV) | K at 300 K | K at 600 K | Force constant (N/m) | 1000 ln β at 300 K | At 600 K |
| --- | --- | --- | --- | --- | --- | --- | --- | --- |
| Li | 2 | 2.669 | 21.827 | 42.982 | 79.698 | 24 | 20.48 | 5.22 |
| Li | 2 | 2.666 | 22.779 | 43.324 | 79.875 | 26 | 22.15 | 5.65 |
| Fe | 2 | 2.446 | 15.909 | 41.337 | 78.855 | 116 | 1.74 | 0.44 |
| Br | 4 | 2.604 | 10.437 | 39.901 | 78.122 | 72 | 0.54 | 0.14 |
| Br | 4 | 2.557 | 10.654 | 39.885 | 78.113 | 71 | 0.53 | 0.13 |
| Br | 4 | 2.446 | 9.910 | 39.826 | 78.085 | 67 | 0.50 | 0.13 |
| Br | 2 | 2.576 | 10.709 | 39.975 | 78.160 | 77 | 0.57 | 0.14 |
| Sn | 1 | 2.576 | 14.191 | 40.969 | 78.668 | 210 | 0.71 | 0.18 |

### Limits

As a test, six supercells were drawn from the harmonic phonons' own distribution of displacements, with zero-point motion. This is the rms force that the harmonic constants miss in them, as a share of the whole, at the first of 100, 300 and 600 K where it passes 40%. A large share need not shift an element's mean frequency much.

| T (K) | All atoms of F3 | Li | Fe | Br | Sn |
| --- | --- | --- | --- | --- | --- |
| 300 | 35% | 51% | 30% | 34% | 23% |
| 600 | 47% | 65% | 45% | 46% | 31% |

The motion is harmonic, so the peaks are symmetric. These values have no error bar of their own. The potential has no spins, so magnetic order, its heat capacity and its coupling to the lattice are left out. In F3 47% of the rms force at 600 K isn't harmonic, so its values at that temperature and above are rough. For Li in F3 51% of the rms force isn't harmonic at 300 K, so that element's motion is rough from there. No separate long-range electric term is added to the phonons, so the splitting of longitudinal from transverse optical modes is missing at Γ and rough near it.

## Optical properties of Li4Fe2SnBr14 in polymorph F3

Values are for ordering S18 (C2/m) alone. It stands for 100% of this polymorph's weight at 300 K, which includes any orderings that have no DFT of their own.

#### Set-up

The cell has 21 atoms, and these vectors in Å, which fix the axes x, y and z and all fractional coordinates: a₁ = (6.5201, 0.0000, 0.0396); a₂ = (-2.1068, 0.0000, 6.2455); a₃ = (3.2600, -13.3562, 0.0198). The ground state is that of r²SCAN+rVV10 in VASP, at 600 eV on a 4×4×2 mesh, with 156 valence electrons. A Hubbard U − J of 2.2 eV on the d shell of Fe is added, as calculated in VASP for this composition, chosen within the range tried to match HSE06's moment, and the structure is kept as it was relaxed, without a U and with the relaxation's own spins. The spins are in the lowest collinear order that was found for a cell of 21 atoms, with all parallel.

```
       N       E                     dE             d eps       ncg     rms          rms(c)
DAV:   1     0.144294400192E+04    0.14429E+04   -0.78065E+04 13860   0.419E+03
DAV:   2    -0.954680778478E+02   -0.15384E+04   -0.14551E+04 13455   0.109E+03
DAV:   3    -0.319348873384E+03   -0.22388E+03   -0.22103E+03 14265   0.234E+02
DAV:   4    -0.327947262967E+03   -0.85984E+01   -0.85564E+01 11445   0.381E+01
DAV:   5    -0.328471980470E+03   -0.52472E+00   -0.52315E+00 13500   0.170E+01
DAV:   6    -0.328488478054E+03   -0.16498E-01   -0.16441E-01  9465   0.161E+00    0.395E+01
DAV:   7    -0.275700499412E+03    0.52788E+02   -0.87555E+01 12570   0.158E+02    0.152E+01
DAV:   8    -0.275892977066E+03   -0.19248E+00   -0.84529E+00 13515   0.372E+01    0.141E+01
DAV:   9    -0.275620844951E+03    0.27213E+00   -0.90427E-01 12585   0.907E+00    0.121E+01
DAV:  10    -0.275276300740E+03    0.34454E+00   -0.31771E+00 12015   0.299E+01    0.384E+00
DAV:  11    -0.275367267273E+03   -0.90967E-01   -0.42296E-01 11385   0.482E+00    0.219E+00
DAV:  12    -0.275365809782E+03    0.14575E-02   -0.27368E-02 13200   0.203E+00    0.170E+00
DAV:  13    -0.275353906603E+03    0.11903E-01   -0.60248E-02 11715   0.368E+00    0.592E-01
DAV:  14    -0.275356943039E+03   -0.30364E-02   -0.21945E-02 12255   0.231E+00    0.275E-01
DAV:  15    -0.275356781165E+03    0.16187E-03   -0.22335E-03 12825   0.648E-01    0.166E-01
DAV:  16    -0.275356894751E+03   -0.11359E-03   -0.70982E-04 13320   0.550E-01    0.108E-01
DAV:  17    -0.275356953634E+03   -0.58883E-04   -0.19336E-04 12270   0.134E-01    0.489E-02
DAV:  18    -0.275356972161E+03   -0.18527E-04   -0.63060E-05 11400   0.998E-02    0.275E-02
DAV:  19    -0.275356985754E+03   -0.13593E-04   -0.11604E-05  6360   0.440E-02    0.115E-02
DAV:  20    -0.275356981132E+03    0.46219E-05   -0.11636E-05  7125   0.454E-02
   1 F= -.27535698E+03 E0= -.27535698E+03  d E =-.208426E-11  mag=    10.0000
```

Its density was then held while many empty bands were found on other meshes. ε₂ is the sum of the squared dipoles of all the vertical transitions at each energy, integrated by tetrahedra, and ε₁ follows from it by the Kramers–Kronig relation. This treats electrons and holes as independent, so it has no excitons, no local fields and no transitions that need a phonon. These are the optical run's main settings.

```
ENCUT = 600
NBANDS = 245
ISMEAR = -5
SIGMA = 0.03
ISPIN = 2
LDAU = True
LDAUL = -1 2 -1 -1
LDAUU = 0.0 2.2 0.0 0.0
METAGGA = R2SCAN
LUSE_VDW = True
BPARAM = 11.95
CPARAM = 0.0093
ICHARG = 11
LOPTICS = True
OMEGAMAX = 120
NEDOS = 12001
CSHIFT = 1e-06
```

#### Convergence

On the 4×3×2 mesh VASP's real part begins with the static tensor:

```
  frequency dependent      REAL DIELECTRIC FUNCTION (independent particle, no local field effects) density-density
     E(ev)        X           Y           Z          XY          YZ          ZX
    0.000000    4.720685    4.628563    4.415898   -0.000000   -0.000000    0.061085
```

On the 5×5×2 mesh VASP's real part begins with the static tensor:

```
  frequency dependent      REAL DIELECTRIC FUNCTION (independent particle, no local field effects) density-density
     E(ev)        X           Y           Z          XY          YZ          ZX
    0.000000    4.706620    4.624646    4.407192   -0.000000   -0.000000    0.063325
```

| Mesh | Distinct points | Bands | Complete to (eV) | Least direct gap (eV) | ε₁(0) along x | Along y | Along z | Mean |
| --- | --- | --- | --- | --- | --- | --- | --- | --- |
| 4×3×2 | 12 | 270 | 27.73 | 1.898 | 4.721 | 4.629 | 4.416 | 4.588 |
| 5×5×2 | 26 | 300 | 30.47 | 1.898 | 4.707 | 4.625 | 4.407 | 4.579 |

A run is complete up to its top band's lowest level, measured from the valence top. VASP rounds the number of bands up to suit its processors, so two meshes can have unlike numbers. The finer mesh is the one used from here on. As a check, the static limit was also summed directly from the dipoles at the mesh's points, as ε = 1 + (8π e²/V) Σ w r²/ΔE, where r² is the squared dipole as a mean over x, y and z, with e² = 14.400 eV Å, V = 545.00 Å³ and w each point's weight with its spins. That gives 4.581, against 4.579 from VASP. Up to 25 eV, where both runs are complete, this sum is 4.555 on the coarser mesh and 4.549 on the finer. The table shows how this sum and the oscillator strengths build up with the transitions' energy.

| Up to (eV) | ε₁(0) so far | Electrons' worth of strength |
| --- | --- | --- |
| 2 | 1.008 | 0.01 |
| 3 | 1.618 | 1.56 |
| 4 | 2.007 | 3.40 |
| 5 | 2.150 | 4.53 |
| 6 | 2.320 | 6.63 |
| 7 | 2.543 | 10.41 |
| 8 | 2.886 | 18.02 |
| 9 | 3.197 | 26.96 |
| 10 | 3.579 | 40.59 |
| 12 | 4.097 | 64.77 |
| 14 | 4.311 | 78.72 |
| 16 | 4.411 | 87.50 |
| 18 | 4.467 | 93.88 |
| 20 | 4.503 | 99.02 |
| 22 | 4.529 | 103.39 |
| 24 | 4.544 | 106.54 |
| 26 | 4.553 | 108.90 |
| 28 | 4.561 | 111.04 |
| 30 | 4.566 | 112.66 |
| all | 4.581 | 125.59 |

A complete set of bands would give about the cell's 156 electrons, so 30 are missing, all in transitions above 30.47 eV. One electron's strength at the energy ΔE adds (4π e² ħ²/mV)/ΔE² = 2.53 eV²/ΔE² to the static permittivity. So the permittivity here is too low, by at most 30 × 2.53/30.47² = 0.08, and by less as far as those transitions lie higher.

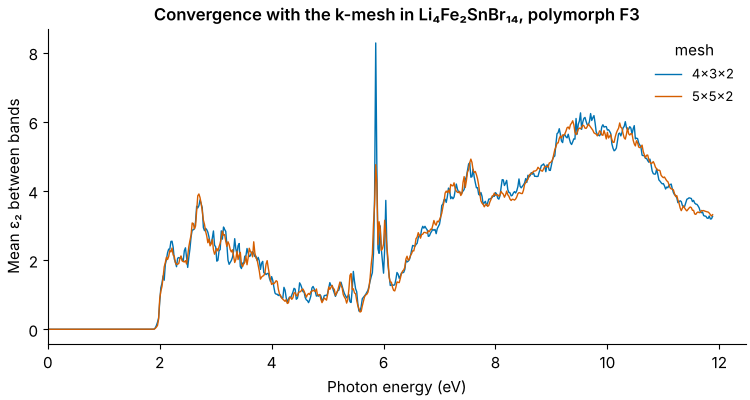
The mean ε₂ of transitions between bands on each k-mesh, as calculated, with no shift and no further smoothing.

#### The gap

The band edges were sought on the finer mesh and in a further run at the held density, at Γ and at the points where the band edges lay without a U. These are VASP's levels in eV round the gap, where the edges and the least direct gap lie.

```
 spin component 1
 k-point     1 :       0.0000    0.0000    0.0000
  band No.  band energies     occupation
     82      -0.0674      1.00000
     83       0.0643      1.00000
     84       2.4377      0.00000
     85       5.6323      0.00000
 spin component 2
 k-point    24 :       0.4000    0.4000    0.5000
  band No.  band energies     occupation
     72      -0.2669      1.00000
     73      -0.1676      1.00000
     74       1.8322      0.00000
     75       1.8928      0.00000
 spin component 2
 k-point     1 :       0.0000    0.0000    0.0000
  band No.  band energies     occupation
     72      -0.0763      1.00000
     73      -0.0341      1.00000
     74       1.8638      0.00000
     75       1.9018      0.00000
```

So r²SCAN+rVV10+U has the valence top at Γ, spin 1 and the conduction bottom at (0.4, 0.4, 0.5), spin 2, and its gap is 1.8322 − 0.0643 = 1.768 eV. The least direct gap is 1.898 eV, at Γ, spin 2.

A semilocal functional tends to make gaps too narrow, so the levels were calculated again in the hybrid HSE06, with no U. A gap needs fewer k-points than a spectrum does. It was run at 500 eV on a 2×2×1 mesh, with the points where the band edges lay without a U added at no weight where the mesh lacks them. r²SCAN+U was run first with the same settings and no rVV10, to give the starting orbitals and a gap to compare with.

```
 spin component 1
 k-point     1 :       0.0000    0.0000    0.0000
  band No.  band energies     occupation
     82      -0.0643      1.00000
     83       0.0700      1.00000
     84       2.4542      0.00000
     85       5.6979      0.00000
 k-point     2 :       0.5000    0.0000    0.0000
  band No.  band energies     occupation
     82      -0.1453      1.00000
     83      -0.1349      1.00000
     84       2.6232      0.00000
     85       6.0817      0.00000
 k-point     3 :       0.0000    0.5000    0.0000
  band No.  band energies     occupation
     82      -0.1363      1.00000
     83      -0.1077      1.00000
     84       2.6619      0.00000
     85       6.0146      0.00000
 k-point     4 :       0.5000    0.5000    0.0000
  band No.  band energies     occupation
     82      -0.1488      1.00000
     83      -0.1388      1.00000
     84       2.3461      0.00000
     85       5.6615      0.00000
 spin component 2
 k-point     1 :       0.0000    0.0000    0.0000
  band No.  band energies     occupation
     72      -0.0725      1.00000
     73      -0.0271      1.00000
     74       1.8876      0.00000
     75       1.9172      0.00000
 k-point     2 :       0.5000    0.0000    0.0000
  band No.  band energies     occupation
     72      -0.2501      1.00000
     73      -0.1514      1.00000
     74       1.9302      0.00000
     75       1.9354      0.00000
 k-point     3 :       0.0000    0.5000    0.0000
  band No.  band energies     occupation
     72      -0.2353      1.00000
     73      -0.2164      1.00000
     74       1.9083      0.00000
     75       1.9208      0.00000
 k-point     4 :       0.5000    0.5000    0.0000
  band No.  band energies     occupation
     72      -0.2087      1.00000
     73      -0.1939      1.00000
     74       1.8579      0.00000
     75       1.8619      0.00000
```

Its gap is 1.8579 − 0.0700 = 1.788 eV, and its least direct gap among these few points 1.915 eV. The hybrid then took these settings and cycles.

```
ENCUT = 500
NBANDS = 90
ISPIN = 2
GGA = PE
LHFCALC = True
HFSCREEN = 0.20787
PRECFOCK = Fast
```

```
       N       E                     dE             d eps       ncg     rms          rms(c)
DAV:   1    -0.985092111115E+02   -0.98509E+02   -0.26185E+00  2085   0.163E+01    0.146E+00
DAV:   2    -0.985268678076E+02   -0.17657E-01   -0.18050E-01  2745   0.508E+00    0.108E+00
DAV:   3    -0.985241206223E+02    0.27472E-02   -0.10481E-02  2340   0.185E+00    0.764E-01
DAV:   4    -0.985221181796E+02    0.20024E-02   -0.40003E-03  2145   0.520E-01    0.539E-01
DAV:   5    -0.985215738438E+02    0.54434E-03   -0.27925E-03  1845   0.550E-01    0.385E-01
DAV:   6    -0.985216446238E+02   -0.70780E-04   -0.69828E-04  1275   0.240E-01    0.285E-01
DAV:   7    -0.985216666183E+02   -0.21994E-04   -0.26975E-04  1005   0.434E-01
   1 F= -.98521667E+02 E0= -.98521667E+02  d E =-.555135E-22  mag=    10.0000
```

These are its levels at every point that was run.

```
 spin component 1
 k-point     1 :       0.0000    0.0000    0.0000
  band No.  band energies     occupation
     82      -0.5280      1.00000
     83      -0.3860      1.00000
     84       2.6864      0.00000
     85       5.8362      0.00000
 k-point     2 :       0.5000    0.0000    0.0000
  band No.  band energies     occupation
     82      -0.6074      1.00000
     83      -0.5923      1.00000
     84       2.8832      0.00000
     85       6.2635      0.00000
 k-point     3 :       0.0000    0.5000    0.0000
  band No.  band energies     occupation
     82      -0.5924      1.00000
     83      -0.5583      1.00000
     84       2.9254      0.00000
     85       6.1444      0.00000
 k-point     4 :       0.5000    0.5000    0.0000
  band No.  band energies     occupation
     82      -0.6098      1.00000
     83      -0.6032      1.00000
     84       2.5840      0.00000
     85       5.8676      0.00000
 spin component 2
 k-point     1 :       0.0000    0.0000    0.0000
  band No.  band energies     occupation
     72      -0.5142      1.00000
     73      -0.3951      1.00000
     74       2.1191      0.00000
     75       2.1573      0.00000
 k-point     2 :       0.5000    0.0000    0.0000
  band No.  band energies     occupation
     72      -0.6691      1.00000
     73      -0.5795      1.00000
     74       2.1733      0.00000
     75       2.1780      0.00000
 k-point     3 :       0.0000    0.5000    0.0000
  band No.  band energies     occupation
     72      -0.6341      1.00000
     73      -0.6122      1.00000
     74       2.1540      0.00000
     75       2.1691      0.00000
 k-point     4 :       0.5000    0.5000    0.0000
  band No.  band energies     occupation
     72      -0.6504      1.00000
     73      -0.6337      1.00000
     74       2.0977      0.00000
     75       2.1019      0.00000
```

The valence top lies at Γ in spin 1 and the conduction bottom at (0.5, 0.5, 0) in spin 2, so the gap is 2.0977 − (-0.3860) = 2.484 eV. Among these points the least direct gap is 2.514 eV, at Γ. At the same settings the hybrid thus changes the gap by +0.696 eV. Those settings, with no rVV10, a lower cutoff and fewer points, take the gap from r²SCAN+rVV10+U's 1.768 to 1.788 eV, which no error bar here covers. Against the gap of the spectrum's own bands, HSE06's lies 2.4837 − 1.7679 = 0.7158 eV higher. Moving all their empty levels up by that puts their least direct gap at 1.898 + 0.716 = 2.61 eV.

These are the gaps within each spin, from the levels of those two runs.

| Spin | r²SCAN+U (eV) | HSE06 (eV) | Change |
| --- | --- | --- | --- |
| 1 | 2.276 | 2.970 | +0.694 |
| 2 | 1.885 | 2.493 | +0.608 |

For an error bar both were run again on a 1×1×1 mesh. First r²SCAN+U, then HSE06:

```
 spin component 1
 k-point     1 :       0.0000    0.0000    0.0000
  band No.  band energies     occupation
     82      -0.0638      1.00000
     83       0.0846      1.00000
     84       2.4672      0.00000
     85       5.7204      0.00000
 spin component 2
 k-point     1 :       0.0000    0.0000    0.0000
  band No.  band energies     occupation
     72      -0.0663      1.00000
     73      -0.0001      1.00000
     74       1.9686      0.00000
     75       1.9738      0.00000
```

```
 spin component 1
 k-point     1 :       0.0000    0.0000    0.0000
  band No.  band energies     occupation
     82      -0.6130      1.00000
     83      -0.4374      1.00000
     84       2.7588      0.00000
     85       5.8952      0.00000
 spin component 2
 k-point     1 :       0.0000    0.0000    0.0000
  band No.  band energies     occupation
     72      -0.5459      1.00000
     73      -0.4407      1.00000
     74       2.2520      0.00000
     75       2.2574      0.00000
```

Here the gaps are 1.9686 − 0.0846 = 1.884 eV and 2.2520 − (-0.4374) = 2.689 eV, so the hybrid's change is +0.805 eV. HSE06's gaps on the two meshes differ by |2.4837 − 2.6894| = 0.2057 eV.

Heavy atoms' orbitals make up part of the band edges, so r²SCAN+U was also run with spinors and spin–orbit coupling, self-consistently on a 2×2×1 mesh with the points where the band edges lay without a U added, and with the spins along z. These are the edges without the coupling, and then with it, where each level holds one electron.

```
 spin component 1
 k-point     1 :       0.0000    0.0000    0.0000
  band No.  band energies     occupation
     82      -0.0643      1.00000
     83       0.0699      1.00000
     84       2.4542      0.00000
     85       5.6979      0.00000
 spin component 2
 k-point     4 :       0.5000    0.5000    0.0000
  band No.  band energies     occupation
     72      -0.2087      1.00000
     73      -0.1939      1.00000
     74       1.8579      0.00000
     75       1.8619      0.00000
```

```
 k-point     1 :       0.0000    0.0000    0.0000
  band No.  band energies     occupation
    153       0.0315      1.00000
    154       0.0538      1.00000
    155       0.0969      1.00000
    156       0.1200      1.00000
    157       1.8955      0.00000
    158       1.9241      0.00000
    159       1.9273      0.00000
    160       2.0547      0.00000
 k-point     4 :       0.5000    0.5000    0.0000
  band No.  band energies     occupation
    153      -0.1210      1.00000
    154      -0.0930      1.00000
    155      -0.0780      1.00000
    156      -0.0413      1.00000
    157       1.8576      0.00000
    158       1.8614      0.00000
    159       2.0041      0.00000
    160       2.0051      0.00000
```

The gap goes from 1.8579 − 0.0699 = 1.788 eV to 1.8576 − 0.1200 = 1.738 eV, a change of -0.050 eV. Added to HSE06's gap, that gives 2.43 eV. The spectrum below leaves the coupling out.

#### Which transitions are allowed

A transition's oscillator strength along an axis is f = ΔE |r|² / (ħ²/2m), with r the dipole between its two states, read from VASP's file WAVEDER. It is added up over degenerate levels, for one spin. ħ²/2m is 3.810 eV Å². Here and below, physical constants are CODATA's. V1 is the highest filled band and C1 the lowest empty one. Here a transition counts as allowed if f reaches 0.05 along some axis, as forbidden if it stays under 0.001, and as weak in between. These are the lowest at the points of the further run, among those from at most the 11 highest filled bands to at most the 7 lowest empty ones, with r²SCAN+rVV10+U's own energies.

At Γ:

| ΔE (eV) | Spin | From | To | r² along x, y, z (Å²) | f along x | f along y | f along z | Kind |
| --- | --- | --- | --- | --- | --- | --- | --- | --- |
| 1.898 | 2 | V1 (Br p 98%) | C1 (Fe d 92%) | 0.2190, 0.0000, 0.1301 | 0.1091 | 0.0000 | 0.0648 | allowed |
| 1.936 | 2 | V1 (Br p 98%) | C2 (Fe d 91%) | 0.0000, 0.0000, 0.0000 | 0.0000 | 0.0000 | 0.0000 | forbidden |
| 1.940 | 2 | V2 (Br p 99%) | C1 (Fe d 92%) | 0.0437, 0.0000, 0.0052 | 0.0223 | 0.0000 | 0.0026 | weak |
| 1.959 | 2 | V1 (Br p 98%) | C3 (Fe d 90%) | 0.0000, 0.0000, 0.0000 | 0.0000 | 0.0000 | 0.0000 | forbidden |
| 1.978 | 2 | V2 (Br p 99%) | C2 (Fe d 91%) | 0.0000, 0.0000, 0.0000 | 0.0000 | 0.0000 | 0.0000 | forbidden |
| 1.988 | 2 | V3 (Br p 98%) | C1 (Fe d 92%) | 0.0000, 0.0000, 0.0000 | 0.0000 | 0.0000 | 0.0000 | forbidden |
| 2.001 | 2 | V2 (Br p 99%) | C3 (Fe d 90%) | 0.0000, 0.0000, 0.0000 | 0.0000 | 0.0000 | 0.0000 | forbidden |
| 2.023 | 2 | V4 (Br p 95%) | C1 (Fe d 92%) | 0.5185, 0.0000, 0.0882 | 0.2753 | 0.0000 | 0.0468 | allowed |
| 2.025 | 2 | V5 (Br p 95%) | C1 (Fe d 92%) | 0.0000, 0.2493, 0.0000 | 0.0000 | 0.1326 | 0.0000 | allowed |
| 2.026 | 2 | V3 (Br p 98%) | C2 (Fe d 91%) | 0.0001, 0.0000, 0.2018 | 0.0001 | 0.0000 | 0.1073 | allowed |
| 2.049 | 2 | V3 (Br p 98%) | C3 (Fe d 90%) | 0.0000, 0.0998, 0.0000 | 0.0000 | 0.0537 | 0.0000 | allowed |
| 2.061 | 2 | V4 (Br p 95%) | C2 (Fe d 91%) | 0.0000, 0.0000, 0.0000 | 0.0000 | 0.0000 | 0.0000 | forbidden |

The lowest transition, at Γ, goes from Br p 98% to Fe d 92%. It is allowed, with f = 0.109 along x.

#### The spectrum

These are rows of VASP's imaginary part, every 0.1 eV and then every 0.5, on the 5×5×2 mesh, from just under the gap, before any shift.

```
  frequency dependent IMAGINARY DIELECTRIC FUNCTION (independent particle, no local field effects) density-density
     E(ev)      X         Y         Z        XY        YZ        ZX
    1.600000    0.000000    0.000000    0.000000    0.000000    0.000000    0.000000
    1.700000    0.000000    0.000000    0.000000    0.000000    0.000000    0.000000
    1.800000    0.000000    0.000000    0.000000    0.000000    0.000000    0.000000
    1.900000    0.000609    0.000113    0.000393    0.000000   -0.000000   -0.000243
    2.000000    1.605624    0.715332    0.614037    0.000000   -0.000000   -0.503405
    2.100000    2.371128    1.602028    1.627111   -0.000000   -0.000000    0.246341
    2.200000    1.996071    2.515764    1.942617   -0.000000   -0.000000    0.535561
    2.300000    1.784893    2.022223    1.802852   -0.000000   -0.000000    0.599254
    2.400000    2.186421    2.096804    1.524493   -0.000000   -0.000000    0.384546
    2.500000    2.398344    2.192020    1.906288   -0.000000   -0.000000    0.309716
    2.600000    3.101486    2.921997    3.162175   -0.000000   -0.000000    0.696204
    2.700000    4.639788    4.077908    3.050604   -0.000000   -0.000000    0.262718
    2.800000    3.204958    3.357361    2.375267   -0.000000   -0.000000    0.116106
    2.900000    2.921328    2.756327    1.465577   -0.000000   -0.000000   -0.005661
    3.000000    2.658763    2.444826    1.975284   -0.000000   -0.000000    0.260696
    3.100000    3.707237    2.443509    1.742827   -0.000000   -0.000000    0.131240
    3.200000    3.082679    2.198086    1.841506   -0.000000   -0.000000    0.175822
    3.300000    2.329133    2.719113    1.980009   -0.000000   -0.000000   -0.184772
    3.400000    1.965086    2.379217    1.637100   -0.000000   -0.000000    0.018527
    3.500000    2.078891    2.261645    1.439748   -0.000000   -0.000000   -0.366634
    3.600000    2.685811    2.291804    2.063023   -0.000000   -0.000000   -0.223468
    3.700000    2.126329    1.876949    2.228613   -0.000000   -0.000000    0.474971
    3.800000    1.626422    1.488205    1.167975   -0.000000   -0.000000    0.085084
    3.900000    2.070869    1.714729    2.154180   -0.000000   -0.000000    0.085209
    4.000000    1.345091    1.132159    1.355584   -0.000000   -0.000000   -0.192799
    4.100000    1.338527    1.275966    1.647638   -0.000000   -0.000000   -0.101910
    4.200000    0.772085    0.880402    0.939339   -0.000000   -0.000000   -0.054779
    4.300000    0.695841    0.717605    0.858087   -0.000000   -0.000000   -0.124524
    4.400000    0.795992    1.183487    1.247847   -0.000000   -0.000000   -0.150149
    4.500000    0.831712    1.070462    1.338831   -0.000000   -0.000000    0.027539
    4.600000    0.805493    0.949628    1.331510   -0.000000   -0.000000    0.194398
    4.700000    0.970456    0.941878    1.366769   -0.000000   -0.000000    0.008587
    4.800000    1.400144    1.224540    1.125467   -0.000000   -0.000000   -0.242630
    4.900000    0.779423    0.691914    0.778231   -0.000000   -0.000000    0.089568
    5.000000    0.712621    1.075200    1.212778   -0.000000   -0.000000    0.167282
    5.100000    0.937782    1.266742    1.306663   -0.000000   -0.000000    0.152766
    5.200000    1.226677    1.042086    1.430130   -0.000000   -0.000000   -0.038503
    5.300000    1.050112    0.783930    0.976984   -0.000000   -0.000000    0.015848
    5.400000    2.372718    0.697526    1.398681    0.000000   -0.000000   -0.558654
    5.500000    1.365323    0.609512    1.217633    0.000000   -0.000000   -0.389888
    5.600000    0.562556    0.282740    0.677436    0.000000   -0.000000   -0.166962
    5.700000    1.159859    0.588316    1.283630   -0.000000   -0.000000    0.239112
    5.800000    2.283372    2.906617    1.318027   -0.000000   -0.000000   -0.250626
    5.900000    2.540416    2.808385    1.260947   -0.000000   -0.000000   -0.162461
    6.000000    2.252389    1.857193    3.242244   -0.000000   -0.000000    0.094388
    6.100000    2.074370    1.009621    1.346348    0.000000   -0.000000   -0.677222
    6.200000    1.126015    1.116120    1.057072   -0.000000   -0.000000    0.053090
    6.300000    1.769185    1.355499    1.312116   -0.000000   -0.000000   -0.035723
    6.400000    2.029424    2.337010    1.907726   -0.000000   -0.000000    0.023805
    6.500000    2.319854    2.443308    1.724027   -0.000000   -0.000000    0.240174
    6.600000    2.622106    3.319714    2.009485   -0.000000   -0.000000    0.340410
    6.700000    2.580300    3.233885    2.257623   -0.000000   -0.000000    0.384547
    6.800000    2.653612    3.460596    2.539529   -0.000000   -0.000000    0.400293
    6.900000    3.271430    3.030087    3.220979   -0.000000   -0.000000    0.586474
    7.000000    3.203315    3.085276    3.245131   -0.000000   -0.000000    0.293568
    7.100000    4.193485    4.151082    3.574089   -0.000000   -0.000000   -0.167106
    7.200000    4.594457    4.453794    3.589133   -0.000000   -0.000000   -0.560765
    7.300000    4.179107    4.453667    3.264952   -0.000000   -0.000000   -0.649743
    7.400000    4.203489    4.357151    3.184260   -0.000000   -0.000000   -0.123891
    7.500000    5.316930    4.612897    3.831628   -0.000000   -0.000000   -0.066524
    7.600000    5.348270    4.417880    3.916629   -0.000000   -0.000000   -0.066204
    7.700000    4.559427    4.415087    3.520163   -0.000000   -0.000000    0.111175
    7.800000    3.574958    3.868029    3.142140   -0.000000   -0.000000    0.125350
    7.900000    3.755409    3.718907    3.571289   -0.000000   -0.000000    0.113462
    8.000000    3.844748    3.941853    3.808784   -0.000000   -0.000000   -0.048211
    8.100000    3.834487    4.135574    4.013444   -0.000000   -0.000000   -0.124934
    8.200000    4.250330    3.753175    4.055078   -0.000000   -0.000000   -0.092876
    8.300000    3.835694    3.859435    3.642799   -0.000000   -0.000000   -0.129865
    8.400000    4.007512    3.889452    3.889372   -0.000000   -0.000000   -0.221844
    8.500000    4.015256    3.823705    4.174091   -0.000000   -0.000000   -0.277630
    8.600000    4.375726    4.229395    4.758444   -0.000000   -0.000000   -0.388916
    8.700000    4.390286    4.391822    4.972840   -0.000000   -0.000000   -0.122101
    8.800000    4.414284    4.441645    5.022989   -0.000000   -0.000000   -0.239032
    8.900000    4.614175    4.438556    5.007490   -0.000000   -0.000000   -0.471589
    9.000000    4.416382    4.796094    5.351895   -0.000000   -0.000000   -0.035562
    9.100000    5.389360    5.062672    5.823518   -0.000000   -0.000000   -0.051461
    9.200000    5.723556    5.516767    5.614401   -0.000000   -0.000000   -0.094034
    9.300000    5.580420    6.014566    6.048020   -0.000000   -0.000000    0.030123
    9.400000    5.509282    6.135129    6.075991   -0.000000   -0.000000    0.485510
    9.500000    5.485257    6.098887    5.861710   -0.000000   -0.000000    0.420650
    9.600000    5.867132    5.889258    5.700933   -0.000000   -0.000000    0.426117
    9.700000    6.101532    5.924136    5.568326   -0.000000   -0.000000    0.252173
    9.800000    5.807259    5.544122    5.561507   -0.000000   -0.000000    0.086718
    9.900000    5.851502    5.481938    5.586108   -0.000000   -0.000000   -0.095394
   10.000000    5.736344    5.566900    6.048308   -0.000000   -0.000000   -0.094384
   10.100000    5.650132    4.874152    5.658176   -0.000000   -0.000000   -0.400465
   10.200000    5.712277    5.656256    6.064673   -0.000000   -0.000000   -0.200237
   10.300000    5.428020    5.653160    5.492600   -0.000000   -0.000000   -0.103450
   10.400000    5.730139    5.581338    5.804501   -0.000000   -0.000000    0.052054
   10.500000    5.112372    4.924944    5.715711   -0.000000   -0.000000    0.159949
   10.600000    5.125648    5.073787    5.475286   -0.000000   -0.000000    0.174970
   10.700000    4.964396    5.054124    5.064739   -0.000000   -0.000000    0.248499
   10.800000    4.650564    4.961164    4.797998   -0.000000   -0.000000   -0.026583
   10.900000    4.618102    4.622132    4.554518   -0.000000   -0.000000   -0.173215
   11.000000    4.171163    4.135426    4.794334   -0.000000   -0.000000   -0.153948
   11.100000    3.926002    4.077338    4.552027   -0.000000   -0.000000   -0.076798
   11.200000    3.859362    3.692938    4.228555   -0.000000   -0.000000   -0.057314
   11.300000    3.626809    3.259667    3.615735   -0.000000   -0.000000   -0.140539
   11.400000    3.556733    3.419810    3.439541   -0.000000   -0.000000   -0.057321
   11.500000    3.527918    3.394850    3.644475   -0.000000   -0.000000   -0.006633
   11.600000    3.429190    3.342219    3.376400   -0.000000   -0.000000    0.019926
   11.700000    3.469047    3.416503    3.359622   -0.000000   -0.000000    0.146808
   11.800000    3.497985    3.355607    3.305575   -0.000000   -0.000000    0.097331
   12.000000    3.082890    3.168704    3.086317   -0.000000   -0.000000    0.139718
   12.500000    2.635153    2.702851    2.584170   -0.000000   -0.000000    0.031142
   13.000000    1.955880    2.215449    1.947427   -0.000000   -0.000000    0.087076
   13.500000    1.746965    1.725889    1.686622   -0.000000   -0.000000    0.005449
   14.000000    1.496932    1.432477    1.553528   -0.000000   -0.000000   -0.026497
   14.500000    1.357893    1.294613    1.489586   -0.000000   -0.000000   -0.002408
   15.000000    1.142770    1.199232    1.179294   -0.000000   -0.000000    0.009867
   15.500000    1.070639    0.994936    1.112496   -0.000000   -0.000000   -0.056075
   16.000000    0.926998    0.914225    0.963865   -0.000000   -0.000000   -0.028888
   16.500000    0.895850    0.870955    0.855302   -0.000000   -0.000000   -0.042487
   17.000000    0.756220    0.672822    0.731077   -0.000000   -0.000000    0.021503
   17.500000    0.661429    0.655285    0.648234   -0.000000   -0.000000   -0.004519
   18.000000    0.612763    0.586085    0.619113   -0.000000   -0.000000   -0.009683
   18.500000    0.602253    0.554899    0.640973   -0.000000   -0.000000    0.011289
   19.000000    0.504078    0.515408    0.534776   -0.000000   -0.000000   -0.000636
   19.500000    0.464594    0.473250    0.499214   -0.000000   -0.000000    0.010273
   20.000000    0.479588    0.466357    0.506768   -0.000000   -0.000000    0.010244
   20.500000    0.444972    0.449378    0.466360   -0.000000   -0.000000    0.000119
   21.000000    0.404964    0.406185    0.415185   -0.000000   -0.000000   -0.006503
   21.500000    0.356965    0.382851    0.375678   -0.000000   -0.000000    0.013493
   22.000000    0.358513    0.356028    0.379461   -0.000000   -0.000000    0.012889
   22.500000    0.329433    0.307620    0.311190   -0.000000   -0.000000   -0.001701
   23.000000    0.283676    0.267950    0.262230   -0.000000   -0.000000   -0.004577
   23.500000    0.246208    0.230832    0.227802   -0.000000   -0.000000   -0.010533
   24.000000    0.207111    0.208746    0.205083   -0.000000   -0.000000   -0.000146
```

Every transition under 30 eV was moved up by the 0.716 eV that brings the gap to HSE06's, with its dipole kept, and ε₁ was found again. That takes the mean static permittivity from 4.58 to 4.18, with principal values from 4.03 to 4.29.

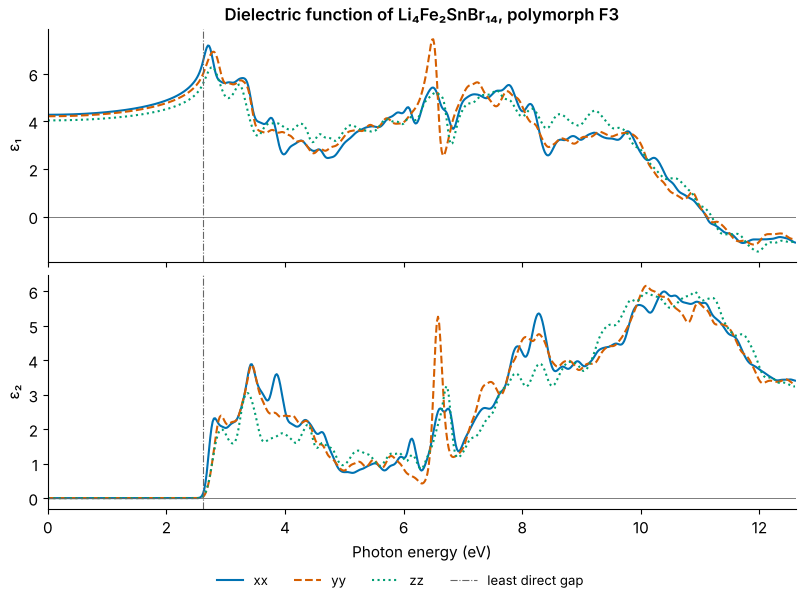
The real (top) and imaginary (bottom) diagonal parts of the dielectric tensor from independent transitions in r²SCAN+rVV10+U, moved up by 0.72 eV to HSE06's gap, smoothed by 0.05 eV.

The table gives the tensor that results, in the axes above, each value as a mean over 0.02 eV. The complex index is n + ik = √ε, the absorption coefficient is α = 4πk/λ, and the reflectance face on is |(√ε − 1)/(√ε + 1)|². In the table n, k and α are those of the mean of the tensor's diagonal, and R is the mean over its three principal polarisations.

| Energy (eV) | ε₁ xx | ε₁ yy | ε₁ zz | ε₁ xz | ε₂ xx | ε₂ yy | ε₂ zz | ε₂ xz | n | k | α (1/µm) | R (%) |
| --- | --- | --- | --- | --- | --- | --- | --- | --- | --- | --- | --- | --- |
| 0.0 | 4.28 | 4.22 | 4.04 | 0.05 | 0.00 | 0.00 | 0.00 | 0.00 | 2.044 | 0.000 | 0.00 | 11.8 |
| 0.5 | 4.31 | 4.24 | 4.06 | 0.05 | 0.00 | 0.00 | 0.00 | 0.00 | 2.050 | 0.000 | 0.00 | 11.9 |
| 1.0 | 4.39 | 4.32 | 4.13 | 0.05 | 0.00 | 0.00 | 0.00 | 0.00 | 2.069 | 0.000 | 0.00 | 12.1 |
| 1.5 | 4.56 | 4.48 | 4.26 | 0.06 | 0.00 | 0.00 | 0.00 | 0.00 | 2.105 | 0.000 | 0.00 | 12.7 |
| 1.7 | 4.66 | 4.57 | 4.34 | 0.07 | 0.00 | 0.00 | 0.00 | 0.00 | 2.127 | 0.000 | 0.00 | 13.0 |
| 1.8 | 4.72 | 4.63 | 4.39 | 0.08 | 0.00 | 0.00 | 0.00 | 0.00 | 2.140 | 0.000 | 0.00 | 13.2 |
| 1.9 | 4.80 | 4.69 | 4.45 | 0.08 | 0.00 | 0.00 | 0.00 | 0.00 | 2.156 | 0.000 | 0.00 | 13.4 |
| 2.0 | 4.88 | 4.77 | 4.51 | 0.09 | 0.00 | 0.00 | 0.00 | 0.00 | 2.173 | 0.000 | 0.00 | 13.7 |
| 2.1 | 4.98 | 4.86 | 4.59 | 0.09 | 0.00 | 0.00 | 0.00 | 0.00 | 2.193 | 0.000 | 0.00 | 14.0 |
| 2.2 | 5.11 | 4.97 | 4.68 | 0.10 | 0.00 | 0.00 | 0.00 | 0.00 | 2.218 | 0.000 | 0.00 | 14.3 |
| 2.3 | 5.26 | 5.10 | 4.79 | 0.11 | 0.00 | 0.00 | 0.00 | 0.00 | 2.247 | 0.000 | 0.00 | 14.7 |
| 2.4 | 5.46 | 5.26 | 4.94 | 0.13 | 0.00 | 0.00 | 0.00 | 0.00 | 2.285 | 0.000 | 0.00 | 15.3 |
| 2.5 | 5.75 | 5.49 | 5.14 | 0.15 | 0.00 | 0.00 | 0.00 | 0.00 | 2.336 | 0.000 | 0.00 | 16.0 |
| 2.6 | 6.26 | 5.85 | 5.46 | 0.16 | 0.00 | 0.00 | 0.00 | 0.00 | 2.420 | 0.000 | 0.00 | 17.2 |
| 2.7 | 7.77 | 6.68 | 6.16 | 0.13 | 0.70 | 0.25 | 0.30 | -0.20 | 2.622 | 0.079 | 2.17 | 20.0 |
| 2.8 | 6.18 | 7.16 | 6.45 | 0.71 | 2.63 | 1.39 | 1.47 | 0.14 | 2.593 | 0.353 | 10.02 | 20.5 |
| 2.9 | 5.80 | 6.22 | 5.58 | 0.47 | 1.96 | 2.77 | 2.08 | 0.54 | 2.466 | 0.461 | 13.54 | 19.3 |
| 3.0 | 5.53 | 5.48 | 4.89 | 0.08 | 1.81 | 2.05 | 1.88 | 0.56 | 2.338 | 0.410 | 12.46 | 17.3 |
| 3.1 | 5.60 | 5.42 | 5.08 | 0.04 | 2.31 | 2.38 | 1.58 | 0.38 | 2.358 | 0.443 | 13.92 | 17.8 |
| 3.2 | 5.80 | 5.59 | 5.65 | -0.06 | 2.08 | 2.17 | 1.56 | 0.39 | 2.417 | 0.401 | 13.00 | 18.4 |
| 3.3 | 5.92 | 5.55 | 5.22 | -0.03 | 2.89 | 3.17 | 3.15 | 0.64 | 2.441 | 0.629 | 21.04 | 20.3 |
| 3.4 | 5.68 | 5.43 | 4.03 | -0.41 | 4.33 | 3.99 | 3.29 | 0.39 | 2.388 | 0.810 | 27.93 | 21.2 |
| 3.5 | 3.89 | 3.63 | 3.45 | -0.50 | 3.38 | 3.54 | 2.47 | 0.20 | 2.057 | 0.761 | 26.99 | 17.1 |
| 3.6 | 3.97 | 3.60 | 3.52 | -0.31 | 3.31 | 2.84 | 1.56 | -0.03 | 2.025 | 0.634 | 23.14 | 15.2 |
| 3.7 | 3.85 | 3.54 | 3.97 | -0.12 | 2.55 | 2.34 | 1.67 | -0.08 | 2.020 | 0.541 | 20.30 | 14.3 |
| 3.8 | 4.37 | 3.78 | 3.92 | -0.18 | 3.37 | 2.40 | 1.77 | 0.09 | 2.094 | 0.601 | 23.13 | 15.7 |
| 3.9 | 2.66 | 3.49 | 3.97 | -0.32 | 3.49 | 2.23 | 1.82 | 0.22 | 1.946 | 0.646 | 25.53 | 15.1 |
| 4.0 | 2.46 | 3.59 | 3.79 | -0.33 | 2.35 | 2.58 | 1.82 | -0.07 | 1.905 | 0.591 | 23.94 | 13.5 |
| 4.1 | 2.95 | 3.53 | 3.63 | -0.19 | 2.38 | 2.43 | 1.82 | -0.03 | 1.923 | 0.574 | 23.87 | 13.4 |
| 4.2 | 3.14 | 3.13 | 3.80 | -0.04 | 1.96 | 2.11 | 1.40 | -0.35 | 1.894 | 0.482 | 20.53 | 12.2 |
| 4.3 | 3.47 | 3.34 | 3.92 | 0.13 | 2.27 | 2.17 | 1.91 | -0.13 | 1.967 | 0.539 | 23.50 | 13.6 |
| 4.4 | 2.88 | 2.82 | 3.49 | 0.05 | 2.30 | 2.34 | 2.74 | 0.55 | 1.870 | 0.658 | 29.36 | 13.7 |
| 4.5 | 2.59 | 2.53 | 3.08 | -0.19 | 1.91 | 1.65 | 1.34 | 0.06 | 1.720 | 0.474 | 21.61 | 9.9 |
| 4.6 | 3.03 | 3.02 | 3.67 | -0.21 | 1.89 | 1.60 | 1.56 | 0.00 | 1.856 | 0.453 | 21.14 | 11.3 |
| 4.7 | 2.29 | 2.69 | 3.27 | -0.15 | 1.57 | 1.22 | 1.40 | -0.22 | 1.708 | 0.409 | 19.48 | 9.0 |
| 4.8 | 2.47 | 2.99 | 3.27 | 0.00 | 1.35 | 1.20 | 1.65 | -0.14 | 1.752 | 0.399 | 19.43 | 9.4 |
| 4.9 | 2.76 | 3.06 | 3.19 | -0.08 | 0.83 | 0.87 | 0.99 | -0.05 | 1.752 | 0.256 | 12.74 | 8.3 |
| 5.0 | 3.11 | 3.35 | 3.62 | -0.10 | 0.69 | 0.71 | 0.85 | -0.10 | 1.844 | 0.203 | 10.31 | 9.3 |
| 5.1 | 3.30 | 3.68 | 3.95 | 0.09 | 0.74 | 1.00 | 1.08 | -0.11 | 1.924 | 0.244 | 12.63 | 10.6 |
| 5.2 | 3.59 | 3.72 | 3.75 | 0.18 | 0.81 | 1.00 | 1.41 | -0.01 | 1.940 | 0.276 | 14.56 | 11.0 |
| 5.3 | 3.61 | 3.48 | 3.56 | -0.02 | 0.83 | 1.04 | 1.38 | 0.16 | 1.906 | 0.284 | 15.28 | 10.6 |
| 5.4 | 3.75 | 3.89 | 3.66 | -0.03 | 0.95 | 0.82 | 1.30 | 0.01 | 1.958 | 0.261 | 14.26 | 11.2 |
| 5.5 | 3.87 | 3.73 | 3.57 | -0.03 | 1.05 | 1.22 | 1.06 | -0.09 | 1.950 | 0.285 | 15.87 | 11.2 |
| 5.6 | 3.68 | 3.67 | 3.81 | -0.07 | 0.91 | 0.85 | 0.78 | 0.18 | 1.941 | 0.218 | 12.36 | 10.8 |
| 5.7 | 4.08 | 4.26 | 4.14 | -0.07 | 0.66 | 0.91 | 1.05 | 0.17 | 2.051 | 0.213 | 12.30 | 12.3 |
| 5.8 | 4.14 | 3.99 | 3.95 | -0.11 | 0.99 | 1.30 | 1.47 | 0.14 | 2.030 | 0.309 | 18.14 | 12.5 |
| 5.9 | 4.55 | 3.95 | 4.13 | -0.32 | 1.04 | 1.06 | 1.33 | 0.01 | 2.070 | 0.276 | 16.51 | 12.9 |
| 6.0 | 4.19 | 3.88 | 3.75 | -0.11 | 1.05 | 0.83 | 1.07 | -0.05 | 2.000 | 0.247 | 15.00 | 11.7 |
| 6.1 | 5.22 | 4.31 | 4.45 | -0.58 | 1.75 | 0.74 | 1.22 | -0.24 | 2.177 | 0.284 | 17.57 | 14.3 |
| 6.2 | 3.78 | 4.58 | 3.94 | 0.15 | 1.38 | 0.56 | 1.20 | -0.44 | 2.041 | 0.257 | 16.13 | 12.6 |
| 6.3 | 4.47 | 5.07 | 4.47 | 0.25 | 0.57 | 0.30 | 0.64 | -0.22 | 2.164 | 0.116 | 7.40 | 13.7 |
| 6.4 | 5.09 | 6.11 | 4.92 | 0.21 | 1.19 | 0.51 | 1.28 | 0.21 | 2.328 | 0.214 | 13.87 | 16.3 |
| 6.5 | 5.64 | 8.36 | 5.03 | -0.20 | 1.94 | 2.28 | 1.62 | 0.13 | 2.547 | 0.382 | 25.17 | 19.7 |
| 6.6 | 4.96 | 1.55 | 4.62 | -0.48 | 3.30 | 6.18 | 2.09 | -0.12 | 2.129 | 0.906 | 60.57 | 21.8 |
| 6.7 | 4.56 | 2.80 | 5.11 | -0.34 | 2.21 | 1.79 | 3.07 | 0.12 | 2.114 | 0.557 | 37.86 | 15.3 |
| 6.8 | 3.33 | 3.81 | 2.37 | 0.44 | 2.78 | 1.04 | 1.90 | -1.17 | 1.853 | 0.515 | 35.52 | 12.9 |
| 6.9 | 4.08 | 4.49 | 3.94 | 0.32 | 1.17 | 1.12 | 1.08 | 0.06 | 2.060 | 0.272 | 19.04 | 12.7 |
| 7.0 | 4.98 | 5.05 | 4.54 | 0.25 | 1.60 | 1.33 | 1.19 | -0.03 | 2.225 | 0.309 | 21.93 | 15.2 |
| 7.1 | 5.11 | 5.64 | 4.85 | 0.30 | 1.91 | 1.91 | 1.71 | 0.07 | 2.315 | 0.398 | 28.63 | 16.9 |
| 7.2 | 5.17 | 5.62 | 4.83 | 0.29 | 2.31 | 2.37 | 1.75 | 0.22 | 2.328 | 0.461 | 33.61 | 17.5 |
| 7.3 | 5.15 | 5.63 | 5.13 | 0.14 | 2.56 | 3.38 | 1.95 | 0.33 | 2.368 | 0.555 | 41.07 | 18.7 |
| 7.4 | 4.95 | 5.11 | 5.14 | 0.09 | 2.63 | 3.30 | 2.29 | 0.40 | 2.327 | 0.589 | 44.18 | 18.5 |
| 7.5 | 5.18 | 4.73 | 5.17 | -0.06 | 2.58 | 3.42 | 2.38 | 0.35 | 2.321 | 0.602 | 45.73 | 18.6 |
| 7.6 | 5.38 | 4.60 | 5.43 | -0.16 | 3.11 | 2.99 | 3.01 | 0.49 | 2.357 | 0.645 | 49.66 | 19.4 |
| 7.7 | 5.35 | 5.21 | 4.90 | -0.61 | 3.11 | 3.06 | 3.19 | 0.38 | 2.364 | 0.660 | 51.49 | 19.7 |
| 7.8 | 5.74 | 5.22 | 4.99 | -0.79 | 3.91 | 3.85 | 3.46 | -0.07 | 2.431 | 0.769 | 60.82 | 21.4 |
| 7.9 | 4.94 | 5.14 | 4.45 | -0.51 | 4.42 | 3.93 | 3.64 | -0.57 | 2.358 | 0.847 | 67.84 | 21.3 |
| 8.0 | 4.25 | 4.57 | 4.08 | -0.01 | 4.21 | 4.57 | 3.35 | -0.55 | 2.259 | 0.895 | 72.60 | 20.9 |
| 8.1 | 4.78 | 3.99 | 4.48 | 0.12 | 4.10 | 4.40 | 3.14 | -0.11 | 2.269 | 0.855 | 70.19 | 20.6 |
| 8.2 | 4.64 | 4.10 | 4.60 | 0.05 | 5.13 | 4.25 | 3.65 | -0.06 | 2.310 | 0.941 | 78.20 | 22.0 |
| 8.3 | 3.32 | 3.15 | 4.08 | 0.16 | 5.54 | 4.87 | 3.92 | -0.14 | 2.174 | 1.099 | 92.45 | 23.1 |
| 8.4 | 2.53 | 2.87 | 3.57 | 0.22 | 4.61 | 4.69 | 3.63 | 0.01 | 2.029 | 1.062 | 90.41 | 21.4 |
| 8.5 | 2.70 | 3.05 | 3.96 | -0.06 | 3.68 | 3.97 | 3.15 | 0.16 | 2.010 | 0.895 | 77.14 | 18.7 |
| 8.6 | 3.25 | 3.23 | 4.37 | -0.13 | 3.70 | 3.62 | 3.49 | 0.07 | 2.088 | 0.863 | 75.18 | 18.9 |
| 8.7 | 3.18 | 3.24 | 4.25 | -0.14 | 3.93 | 4.04 | 3.80 | -0.07 | 2.104 | 0.933 | 82.25 | 20.0 |
| 8.8 | 3.44 | 3.22 | 3.97 | -0.16 | 3.69 | 4.02 | 4.01 | -0.08 | 2.100 | 0.930 | 82.96 | 19.8 |
| 8.9 | 3.52 | 3.03 | 3.93 | -0.08 | 3.94 | 3.82 | 3.96 | -0.09 | 2.090 | 0.935 | 84.37 | 19.8 |
| 9.0 | 3.17 | 3.41 | 3.81 | -0.04 | 3.83 | 3.70 | 3.66 | -0.13 | 2.068 | 0.902 | 82.32 | 19.1 |
| 9.1 | 3.51 | 3.34 | 4.28 | -0.18 | 3.86 | 3.92 | 3.75 | -0.15 | 2.128 | 0.904 | 83.35 | 19.8 |
| 9.2 | 3.57 | 3.35 | 4.52 | -0.12 | 3.93 | 3.87 | 4.04 | -0.22 | 2.157 | 0.915 | 85.30 | 20.2 |
| 9.3 | 3.41 | 3.66 | 4.36 | 0.00 | 4.33 | 4.08 | 4.66 | -0.38 | 2.191 | 0.995 | 93.75 | 21.5 |
| 9.4 | 3.29 | 3.49 | 4.02 | 0.09 | 4.43 | 4.31 | 4.96 | -0.14 | 2.171 | 1.053 | 100.32 | 22.2 |
| 9.5 | 3.29 | 3.29 | 3.66 | 0.08 | 4.41 | 4.40 | 5.11 | -0.28 | 2.142 | 1.083 | 104.30 | 22.4 |
| 9.6 | 3.19 | 3.47 | 3.75 | 0.24 | 4.64 | 4.50 | 4.99 | -0.47 | 2.158 | 1.091 | 106.12 | 22.7 |
| 9.7 | 3.34 | 3.54 | 3.66 | 0.41 | 4.41 | 4.68 | 5.39 | -0.08 | 2.177 | 1.108 | 108.97 | 23.1 |
| 9.8 | 3.69 | 3.45 | 3.40 | 0.14 | 5.06 | 5.00 | 5.82 | 0.02 | 2.221 | 1.192 | 118.42 | 24.7 |
| 9.9 | 3.20 | 3.36 | 2.86 | 0.21 | 5.61 | 5.42 | 5.61 | -0.04 | 2.181 | 1.272 | 127.64 | 25.7 |
| 10.0 | 2.63 | 3.03 | 2.92 | 0.42 | 5.64 | 5.97 | 5.89 | 0.01 | 2.163 | 1.348 | 136.67 | 26.9 |
| 10.1 | 2.31 | 2.23 | 2.44 | 0.50 | 5.48 | 6.51 | 6.03 | 0.35 | 2.094 | 1.434 | 146.81 | 28.0 |
| 10.2 | 2.56 | 2.03 | 2.11 | 0.11 | 5.37 | 6.10 | 5.92 | 0.42 | 2.055 | 1.410 | 145.79 | 27.4 |
| 10.3 | 2.30 | 1.57 | 1.78 | -0.06 | 5.84 | 5.92 | 5.85 | 0.45 | 2.006 | 1.464 | 152.81 | 28.2 |
| 10.4 | 1.78 | 1.45 | 1.48 | -0.27 | 6.10 | 5.85 | 5.70 | 0.29 | 1.957 | 1.503 | 158.44 | 28.9 |
| 10.5 | 1.48 | 0.96 | 1.64 | -0.37 | 5.80 | 5.65 | 5.52 | 0.11 | 1.894 | 1.493 | 158.88 | 28.6 |
| 10.6 | 1.10 | 0.87 | 1.62 | -0.34 | 5.98 | 5.52 | 5.58 | -0.07 | 1.872 | 1.520 | 163.33 | 29.2 |
| 10.7 | 0.99 | 0.73 | 1.43 | -0.17 | 5.60 | 5.35 | 5.69 | -0.19 | 1.829 | 1.515 | 164.34 | 29.0 |
| 10.8 | 0.75 | 0.81 | 0.95 | 0.01 | 5.69 | 4.87 | 5.84 | -0.44 | 1.784 | 1.532 | 167.67 | 29.2 |
| 10.9 | 0.71 | 1.11 | 0.89 | 0.15 | 5.69 | 5.59 | 6.02 | -0.21 | 1.836 | 1.571 | 173.53 | 30.1 |
| 11.0 | 0.20 | 0.32 | 0.31 | 0.07 | 5.62 | 5.66 | 5.62 | -0.03 | 1.720 | 1.638 | 182.58 | 31.7 |
| 11.1 | -0.04 | 0.09 | 0.22 | 0.23 | 5.75 | 5.46 | 5.72 | -0.05 | 1.693 | 1.667 | 187.53 | 32.5 |
| 11.2 | -0.30 | -0.38 | 0.03 | 0.26 | 5.19 | 5.08 | 5.77 | 0.13 | 1.602 | 1.669 | 189.45 | 33.0 |
| 11.3 | -0.40 | -0.11 | -0.59 | 0.06 | 5.13 | 5.03 | 5.60 | 0.15 | 1.566 | 1.679 | 192.25 | 33.3 |
| 11.4 | -0.64 | -0.36 | -0.72 | -0.17 | 4.93 | 4.97 | 5.03 | 0.32 | 1.489 | 1.671 | 193.04 | 33.7 |
| 11.5 | -0.66 | -0.68 | -0.76 | -0.19 | 4.66 | 4.88 | 4.84 | 0.00 | 1.440 | 1.665 | 194.12 | 34.0 |
| 11.6 | -0.89 | -0.99 | -0.75 | -0.15 | 4.65 | 4.57 | 4.68 | -0.15 | 1.385 | 1.672 | 196.64 | 34.8 |
| 11.7 | -1.16 | -1.00 | -0.79 | 0.02 | 4.25 | 4.14 | 4.83 | -0.15 | 1.329 | 1.658 | 196.60 | 35.0 |
| 11.8 | -1.07 | -1.10 | -1.20 | -0.02 | 3.96 | 4.17 | 4.63 | -0.06 | 1.280 | 1.662 | 198.76 | 35.7 |
| 11.9 | -0.95 | -1.23 | -1.41 | -0.02 | 3.87 | 3.82 | 4.33 | -0.05 | 1.222 | 1.640 | 197.77 | 35.9 |
| 12.0 | -1.00 | -1.15 | -1.56 | 0.06 | 3.74 | 3.36 | 3.76 | -0.15 | 1.138 | 1.590 | 193.41 | 35.9 |
| 12.1 | -1.03 | -0.75 | -1.23 | 0.12 | 3.62 | 3.40 | 3.47 | -0.10 | 1.148 | 1.523 | 186.81 | 33.8 |
| 12.2 | -0.94 | -0.77 | -1.03 | 0.15 | 3.53 | 3.45 | 3.62 | -0.03 | 1.169 | 1.510 | 186.75 | 33.0 |
| 12.3 | -0.83 | -0.74 | -1.05 | 0.16 | 3.35 | 3.35 | 3.30 | -0.01 | 1.135 | 1.469 | 183.10 | 32.4 |
| 12.4 | -0.86 | -0.69 | -1.00 | 0.08 | 3.47 | 3.43 | 3.40 | 0.16 | 1.159 | 1.481 | 186.15 | 32.4 |
| 12.5 | -0.90 | -0.94 | -1.09 | 0.09 | 3.47 | 3.40 | 3.32 | 0.06 | 1.131 | 1.502 | 190.27 | 33.5 |
| 12.6 | -1.12 | -0.96 | -1.02 | 0.05 | 3.39 | 3.28 | 3.27 | 0.10 | 1.104 | 1.500 | 191.57 | 33.9 |
| 13.0 | -1.10 | -1.06 | -1.20 | -0.02 | 2.81 | 2.85 | 2.84 | -0.10 | 0.981 | 1.443 | 190.18 | 34.7 |
| 13.5 | -1.19 | -1.12 | -1.17 | 0.04 | 2.17 | 2.31 | 2.13 | 0.10 | 0.815 | 1.350 | 184.66 | 36.3 |
| 14.0 | -0.93 | -1.16 | -0.90 | -0.05 | 1.84 | 1.89 | 1.84 | 0.09 | 0.745 | 1.245 | 176.71 | 35.1 |
| 14.5 | -0.86 | -0.92 | -0.79 | -0.03 | 1.56 | 1.61 | 1.64 | 0.00 | 0.694 | 1.155 | 169.75 | 34.0 |
| 15.0 | -0.71 | -0.68 | -0.63 | -0.02 | 1.45 | 1.43 | 1.49 | 0.00 | 0.683 | 1.068 | 162.31 | 31.2 |
| 15.5 | -0.64 | -0.63 | -0.69 | -0.01 | 1.22 | 1.27 | 1.26 | 0.00 | 0.616 | 1.016 | 159.56 | 32.4 |
| 16.0 | -0.48 | -0.58 | -0.51 | -0.03 | 1.03 | 1.02 | 1.11 | -0.02 | 0.571 | 0.922 | 149.52 | 31.2 |
| 16.5 | -0.35 | -0.44 | -0.41 | -0.01 | 0.93 | 0.87 | 0.96 | 0.00 | 0.550 | 0.838 | 140.09 | 29.2 |
| 17.0 | -0.30 | -0.34 | -0.38 | -0.01 | 0.94 | 0.94 | 0.90 | -0.02 | 0.569 | 0.813 | 140.04 | 27.1 |
| 17.5 | -0.30 | -0.31 | -0.29 | 0.03 | 0.71 | 0.71 | 0.75 | -0.02 | 0.493 | 0.736 | 130.46 | 28.8 |
| 18.0 | -0.21 | -0.18 | -0.21 | 0.01 | 0.66 | 0.67 | 0.68 | 0.01 | 0.500 | 0.671 | 122.38 | 25.9 |
| 18.5 | -0.11 | -0.14 | -0.11 | 0.00 | 0.63 | 0.65 | 0.62 | 0.01 | 0.512 | 0.617 | 115.70 | 23.2 |
| 19.0 | -0.05 | -0.06 | -0.04 | 0.02 | 0.59 | 0.58 | 0.60 | 0.00 | 0.521 | 0.566 | 109.08 | 20.9 |
| 19.5 | -0.04 | 0.03 | -0.03 | -0.01 | 0.54 | 0.53 | 0.59 | 0.01 | 0.519 | 0.535 | 105.81 | 20.0 |
| 20.0 | 0.02 | 0.01 | 0.03 | 0.00 | 0.50 | 0.50 | 0.52 | 0.02 | 0.512 | 0.496 | 100.53 | 19.2 |
| 20.5 | 0.12 | 0.08 | 0.11 | 0.00 | 0.48 | 0.51 | 0.51 | 0.01 | 0.555 | 0.453 | 94.03 | 15.3 |
| 21.0 | 0.12 | 0.12 | 0.10 | -0.01 | 0.45 | 0.46 | 0.48 | -0.01 | 0.547 | 0.427 | 90.91 | 15.1 |
| 21.5 | 0.12 | 0.14 | 0.10 | 0.00 | 0.44 | 0.44 | 0.44 | 0.00 | 0.534 | 0.408 | 89.00 | 15.2 |
| 22.0 | 0.16 | 0.18 | 0.16 | 0.01 | 0.37 | 0.40 | 0.40 | 0.01 | 0.543 | 0.358 | 79.80 | 13.5 |
| 22.5 | 0.20 | 0.19 | 0.17 | -0.01 | 0.35 | 0.36 | 0.41 | 0.01 | 0.548 | 0.339 | 77.32 | 12.7 |
| 23.0 | 0.22 | 0.20 | 0.17 | -0.01 | 0.32 | 0.32 | 0.33 | -0.01 | 0.540 | 0.302 | 70.50 | 12.3 |
| 23.5 | 0.24 | 0.23 | 0.21 | 0.00 | 0.29 | 0.29 | 0.26 | 0.00 | 0.542 | 0.259 | 61.59 | 11.4 |
| 24.0 | 0.27 | 0.26 | 0.25 | -0.01 | 0.25 | 0.24 | 0.24 | 0.00 | 0.555 | 0.218 | 53.00 | 10.0 |
| 24.5 | 0.29 | 0.29 | 0.29 | 0.01 | 0.23 | 0.22 | 0.22 | 0.00 | 0.573 | 0.194 | 48.08 | 8.7 |
| 25.0 | 0.34 | 0.34 | 0.35 | 0.00 | 0.21 | 0.19 | 0.19 | 0.00 | 0.607 | 0.162 | 40.93 | 6.9 |

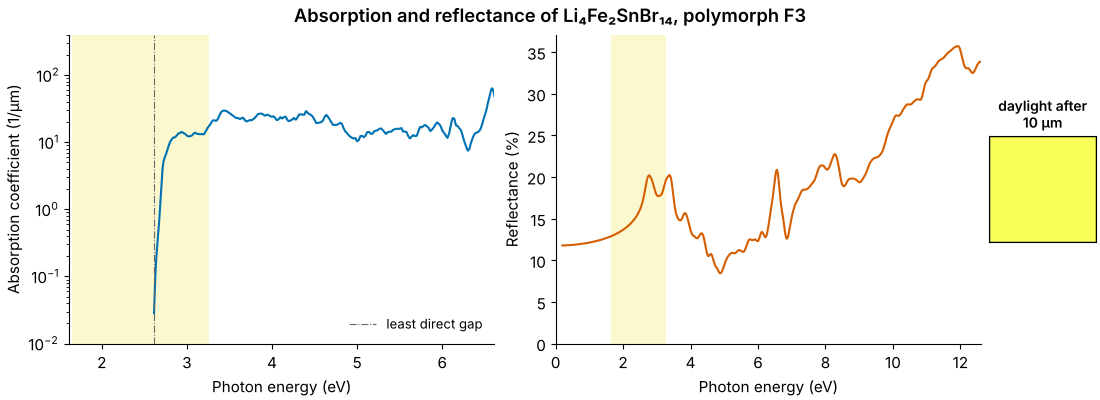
The absorption coefficient of the mean permittivity (left), and the reflectance face on as a mean over polarisations, smoothed by 0.05 eV (middle), moved up by 0.72 eV to HSE06's gap. Yellow marks the visible range. The square is the colour of daylight after 10 µm of the crystal, with no loss to reflection.

Daylight that has passed 10 µm of the crystal has the CIELAB coordinates L* 99, a* -26, b* 77, which is yellow. With no shift it has L* 14, a* 53, b* 23, which is dark red. Daylight and the eye are the CIE's standards, D65 and the observer of 1931.

These are the most prominent peaks of the mean ε₂ between bands below 13 eV, after smoothing by 0.1 eV. The shares are those of the transitions within 0.25 eV of each, by the shells on which they start and end.

| Energy (eV) | ε₂ | Largest shares |
| --- | --- | --- |
| 3.42 | 3.21 | Br p → Fe d 63% and Br p → Br p 25% |
| 5.88 | 1.13 | Br p → Fe d 56% and Br p → Br p 23% |
| 6.62 | 2.78 | Br p → Br p 40% and Br p → Sn s 16% |
| 8.28 | 4.46 | Br p → Sn p 26%, Br p → Br p 22% and Br p → Br s 15% |
| 10.30 | 5.83 | Br p → Br d 34%, Br p → Br p 23% and Br p → Br s 9% |

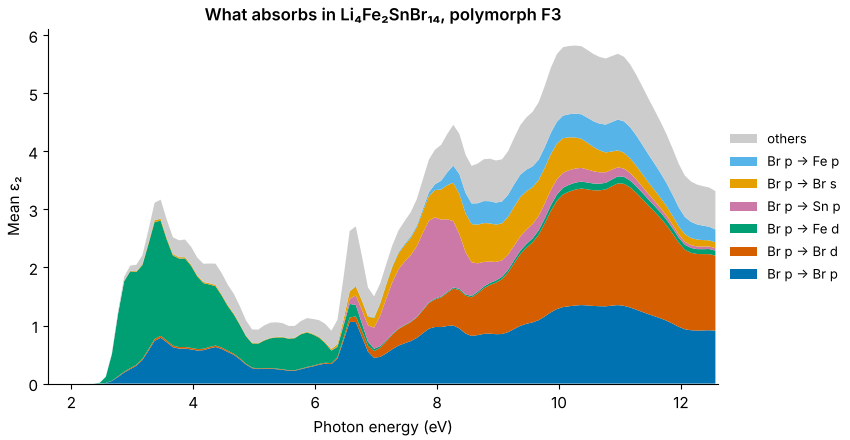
The mean ε₂, moved up by 0.72 eV to HSE06's gap, smoothed by 0.1 eV and split by the shells on which its transitions start and end. The shares are those at the coarser mesh's points, by the states' weights in the atoms' spheres.

#### Energy loss and films

A fast electron loses energy in proportion to −Im(1/ε), which peaks at a plasmon, where ε₁ passes through zero. A peak at which ε₁ stays far from zero comes from transitions between bands, and the main plasmon can lie above the range shown. Local fields, which are left out, move such peaks, and transitions above 30 eV count here only by their static part. The curve is highest near the end of its range, and isn't reliable there, since local fields can damp such a rise strongly and the calculated bands are running out.

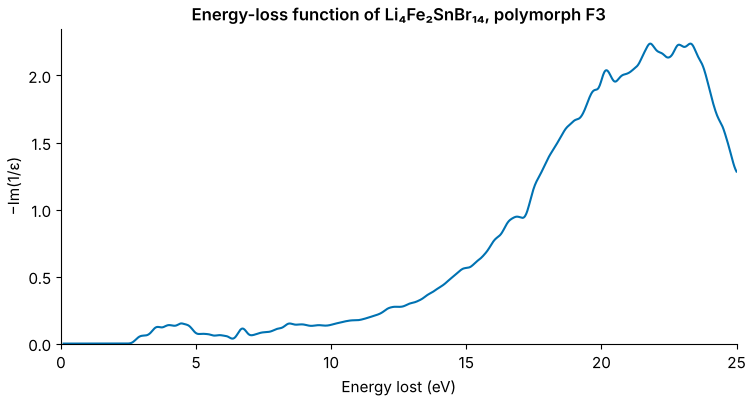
The loss function of the mean permittivity, as fast electrons would see it at small angles, moved up by 0.72 eV to HSE06's gap, smoothed by 0.1 eV.

| Peak (eV) | −Im(1/ε) | ε₁ there | ε₂ there |
| --- | --- | --- | --- |
| 23.30 | 2.24 | 0.21 | 0.30 |

A free-standing film of thickness d passes the share |(1 − r²) e^(iδ) / (1 − r² e^(2iδ))|² of the light, with r = (√ε − 1)/(√ε + 1) and δ = 2π √ε d/λ. The table gives it in %, for the mean permittivity.

| Wavelength (nm) | 50 nm | 200 nm | 1000 nm |
| --- | --- | --- | --- |
| 193 | 33.7 | 4.1 | 0.0 |
| 248 | 51.1 | 10.8 | 0.0 |
| 355 | 19.1 | 0.3 | 0.0 |
| 405 | 32.7 | 5.4 | 0.0 |
| 486 | 51.3 | 98.0 | 69.8 |
| 589 | 60.9 | 57.0 | 57.5 |
| 656 | 65.5 | 66.9 | 59.4 |
| 1064 | 82.5 | 79.6 | 95.0 |
| 1550 | 90.8 | 62.0 | 67.6 |
| 2500 | 96.2 | 69.0 | 66.7 |

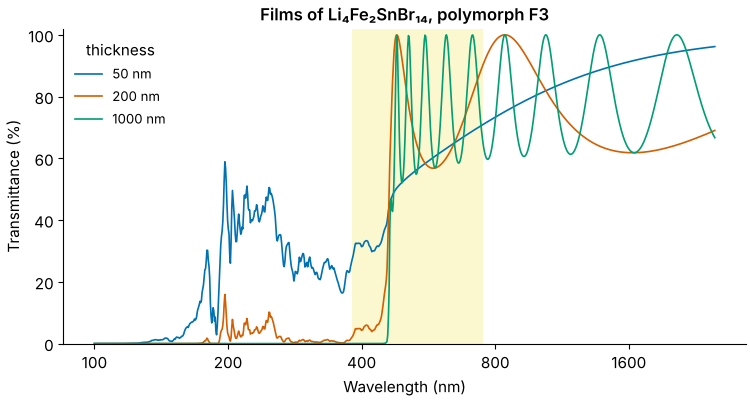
The transmittance of free-standing films of fine grains, with their interference fringes, moved up by 0.72 eV to HSE06's gap. Yellow marks the visible range.

#### Refractive index

Under the gap the principal indices are the roots of the tensor's eigenvalues, and the birefringence is the greatest less the least. The lattice's part, which lowers the index in the infrared, is left out.

| Wavelength (nm) | Least | Middle | Greatest | Mean | Birefringence |
| --- | --- | --- | --- | --- | --- |
| 589 | 2.138 | 2.205 | 2.238 | 2.194 | 0.100 |
| 656 | 2.104 | 2.165 | 2.193 | 2.154 | 0.089 |
| 1064 | 2.038 | 2.088 | 2.109 | 2.079 | 0.070 |
| 1550 | 2.022 | 2.069 | 2.088 | 2.060 | 0.066 |
| 2500 | 2.013 | 2.059 | 2.077 | 2.050 | 0.064 |
| 5000 | 2.009 | 2.055 | 2.072 | 2.046 | 0.063 |

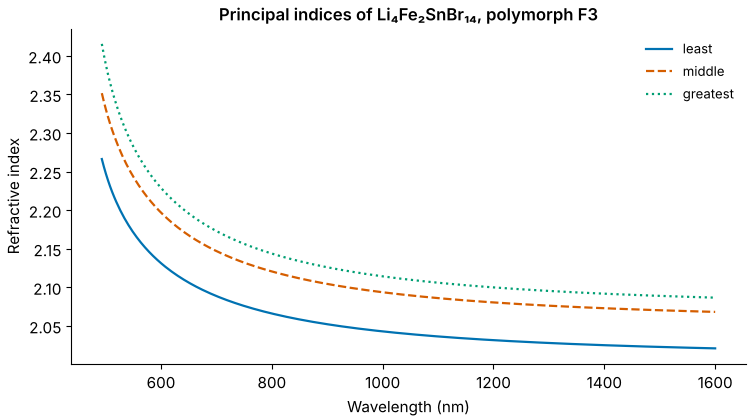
The three principal refractive indices where the crystal doesn't absorb by direct transitions, moved up by 0.72 eV to HSE06's gap. The lattice's part is left out.

Up to 1.96 eV the mean permittivity fits Sellmeier's form n² = 2.9859 + 1.1937 λ²/(λ² − 0.11966), with λ in µm, and misses by 4.2e-04 as a root mean square. From it come the group index, n − λ dn/dλ, and the dispersion of the group velocity, λ³/(2πc²) d²n/dλ². The lattice's part, which turns the dispersion negative in the infrared, is left out.

| Wavelength (nm) | Index | Group index | Dispersion (fs²/mm) |
| --- | --- | --- | --- |
| 656 | 2.154 | 2.450 | 1512 |
| 1064 | 2.079 | 2.155 | 491 |
| 1550 | 2.060 | 2.092 | 280 |
| 2500 | 2.050 | 2.062 | 158 |

#### As a solar absorber

A film of thickness d with a mirror behind it absorbs the share 1 − exp(−2αd) of each energy in the standard spectrum AM1.5G (ASTM G173, 1000 W/m²), which gives its short-circuit current J. Its dark current is taken as the emission of a perfect absorber with its gap of 2.4837 eV, without spin–orbit coupling, at 300 K: J₀ = 2πq (kT)³ (x² + 2x + 2) exp(−x)/(h³c²) = 4.86e-36 mA/cm², with q the electron's charge and x the gap over kT. So a weak edge lowers the current, and isn't allowed to raise the open-circuit voltage, V = kT ln(J/J₀ + 1)/q. The efficiency is the greatest power on the diode's curve, J × V × the fill factor, over the sunlight's. All the sunlight above the gap would give 6.4 mA/cm² and 12.9%, which is Shockley and Queisser's limit. Defects, reflection and transport are left out.

| Thickness (nm) | J (mA/cm²) | Share of the light above the gap (%) | V (V) | Fill factor | Efficiency (%) |
| --- | --- | --- | --- | --- | --- |
| 50 | 2.86 | 45 | 2.129 | 0.935 | 5.7 |
| 100 | 3.63 | 57 | 2.135 | 0.935 | 7.2 |
| 200 | 4.05 | 63 | 2.138 | 0.935 | 8.1 |
| 500 | 4.30 | 67 | 2.140 | 0.935 | 8.6 |
| 1000 | 4.45 | 70 | 2.141 | 0.935 | 8.9 |
| 2000 | 4.60 | 72 | 2.141 | 0.935 | 9.2 |
| 5000 | 4.75 | 74 | 2.142 | 0.935 | 9.5 |

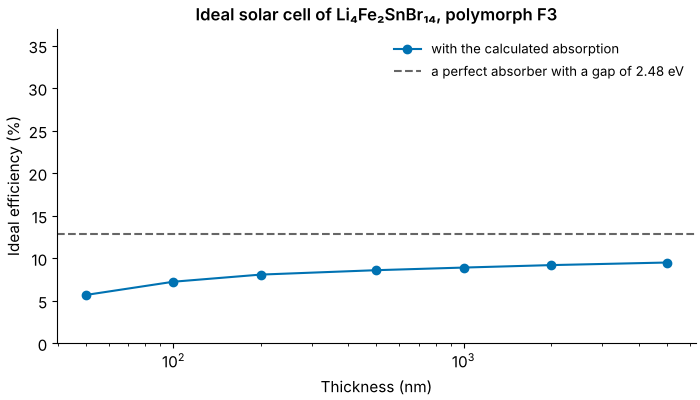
An ideal solar cell's efficiency against the film's thickness, with two passes of the light and a perfect absorber's dark current.

#### Error bars

Each value was found again from the coarser mesh's spectrum, and with the gap raised by its own error bar. Its error bar is the root of the sum of the two changes' squares. That covers the sampling of the Brillouin zone alone, and not along a₃, where both meshes have the same count. The last column has each value with r²SCAN+rVV10+U's own gap, and so shows how much it hangs on the functional. Neither covers excitons, local fields or the lattice's motion.

|  | Finer mesh | Coarser mesh | Gap raised by its error bar | ± | With no shift |
| --- | --- | --- | --- | --- | --- |
| Mean electronic permittivity after the shift | 4.179 | 4.191 | 4.085 | 0.095 | 4.579 |
| Least principal permittivity | 4.033 | 4.045 | 3.947 | 0.087 | 4.394 |
| Greatest principal permittivity | 4.288 | 4.303 | 4.187 | 0.102 | 4.719 |
| Mean index at 589 nm | 2.1940 | 2.1981 | 2.1431 | 0.0511 | – |
| Birefringence at 589 nm without local fields | 0.1000 | 0.1003 | 0.0883 | 0.0117 | – |
| Energy at which absorption first reaches 1 per µm (eV) | 2.683 | 2.672 | 2.888 | 0.205 | 1.977 |
| Absorption 0.5 eV above the least direct gap (1/µm) | 13.49 | 13.62 | 14.32 | 0.84 | 10.16 |
| Absorption 1 eV above the least direct gap (1/µm) | 22.37 | 22.84 | 23.44 | 1.17 | 17.42 |
| Ideal solar efficiency of a 500 nm film (%) | 8.61 | 8.78 | 5.67 | 2.94 | 20.76 |
| Ideal solar efficiency of a 2 µm film (%) | 9.20 | 9.37 | 6.06 | 3.15 | 21.75 |
| Solar limit of a perfect absorber with the same gap (%) | 12.88 | 12.88 | 9.02 | 3.86 | 27.77 |
| Reflectance at 589 nm (%) | 13.97 | 14.03 | 13.23 | 0.75 | 20.51 |

The error bar of HSE06's gaps is the 0.2057 eV between its two meshes, and covers the mesh alone.

#### Limits

The least gap is 0.13 eV under the least direct one, and absorption between the two, which needs a phonon, a turned spin or both, is left out.

HSE06's own direct gap is as low as 2.51 eV at its few points, so the single shift's 2.61 eV is too high.

The shift rests on HSE06. Another hybrid can give another gap, which the error bars don't cover.

Local fields differ between the axes, so they can change the birefringence by far more than its error bar here. A self-consistent response to a field includes them, and this spectrum doesn't.

Transitions within an open shell (d–d or f–f), which are weak but can set a crystal's colour, aren't described by independent electrons. Nor are the multiplets and the pull of a hole left in such a shell, so an edge that starts on one is rough.

The shift is matched to the least gap, whose edges have opposite spins in HSE06, but light keeps an electron's spin. HSE06's own least direct gap within one spin is 2.51 eV at its few points, against 2.61 eV after that shift. The spectrum therefore probably starts too high, and the values with the shift matched to 2.51 eV are the likelier for the onset, colour and any solar efficiency. These are HSE06's levels at that gap.

```
 spin component 2
 k-point     1 :       0.0000    0.0000    0.0000
  band No.  band energies     occupation
     72      -0.5142      1.00000
     73      -0.3951      1.00000
     74       2.1191      0.00000
     75       2.1573      0.00000
```

That gap is 2.1191 − (−0.3951) = 2.514 eV, so the shift that matches it is 2.514 − 1.898 = 0.62 eV. The same spectrum was read again with that shift. The other tables and the pictures keep the first one.

| Quantity | Matched to the least gap | Matched to the least direct gap |
| --- | --- | --- |
| Shift (eV) | 0.72 | 0.62 |
| Least direct gap (eV) | 2.61 | 2.51 |
| Energy at which absorption first reaches 1 per µm (eV) | 2.68 | 2.58 |
| Mean permittivity | 4.18 | 4.23 |
| Mean index at 589 nm | 2.194 | 2.224 |
| Ideal solar efficiency of a 500 nm film (%) | 8.6 | 10.8 |
| Ideal solar efficiency of a 2 µm film (%) | 9.2 | 11.4 |
| Colour of daylight after 10 µm (CIELAB) | L* 99, a* −26, b* 77 | L* 98, a* −25, b* 113 |



Further known sources of error: the limited number of empty bands.

## Carrier masses and polarons of Li4Fe2SnBr14 (F3)

The bands are VASP's, in r²SCAN, with a Hubbard U where the polymorph has one.

The values are those of state S18, which stands for the polymorph.

### The bands

The cell, in Å, is the one relaxed in r²SCAN+rVV10, with 21 atoms. Tensors below are in its Cartesian frame, directions in square brackets are the nearest short multiples of its vectors, within 8°, and k-points are fractions of its reciprocal vectors.

```
    6.5201     0.0000     0.0396
   -2.1068     0.0000     6.2455
    3.2600   -13.3562     0.0198
```

The density was found in r²SCAN+U without spin–orbit coupling, in VASP, with plane waves to 500 eV on a 4×4×4 mesh. rVV10, which serves the forces, is left out. U − J is 2.2 eV on Fe d, as fixed by matching HSE06's moment in this compound. The moments were started parallel, as in the lowest of the calculated orders that fit this cell, and the cell ended with 10.0 μB. That state is kept at every temperature. That parts the two spins' edges by 89 meV for holes and 500 meV for electrons. Once heat disorders the moments both spins would count alike, which can double a band's effective density of states and add up to (k/e) ln 2 to the size of its Seebeck coefficient.

VASP printed these iterations, with the energy, its change and the residuals:

```
       N       E                     dE             d eps       ncg     rms          rms(c)
DAV:   1     0.147648763258E+04    0.14765E+04   -0.69775E+04 20120   0.379E+03
DAV:   2    -0.554779434265E+02   -0.15320E+04   -0.14391E+04 19590   0.112E+03
DAV:   3    -0.314150115279E+03   -0.25867E+03   -0.25254E+03 20050   0.269E+02
DAV:   4    -0.332267534358E+03   -0.18117E+02   -0.17923E+02 20000   0.713E+01
DAV:   5    -0.333123296020E+03   -0.85576E+00   -0.84576E+00 18850   0.166E+01
DAV:   6    -0.333208669410E+03   -0.85373E-01   -0.84536E-01 19380   0.542E+00    0.371E+01
DAV:   7    -0.279328821205E+03    0.53880E+02   -0.68855E+01 17580   0.140E+02    0.174E+01
DAV:   8    -0.280267491220E+03   -0.93867E+00   -0.88882E+00 19540   0.351E+01    0.143E+01
DAV:   9    -0.279859952113E+03    0.40754E+00   -0.16307E+00 18460   0.151E+01    0.989E+00
DAV:  10    -0.279631030202E+03    0.22892E+00   -0.17733E+00 16960   0.161E+01    0.419E+00
DAV:  11    -0.279721292299E+03   -0.90262E-01   -0.41350E-01 18390   0.978E+00    0.190E+00
DAV:  12    -0.279722307295E+03   -0.10150E-02   -0.25977E-02 17680   0.106E+00    0.192E+00
DAV:  13    -0.279723590157E+03   -0.12829E-02   -0.18499E-03 19070   0.570E-01    0.178E+00
DAV:  14    -0.279720224695E+03    0.33655E-02   -0.25815E-02 18090   0.274E+00    0.147E+00
DAV:  15    -0.279719625685E+03    0.59901E-03   -0.19530E-02 18260   0.179E+00    0.124E+00
DAV:  16    -0.279721160404E+03   -0.15347E-02   -0.51863E-03 18640   0.598E-01    0.881E-01
DAV:  17    -0.279720681061E+03    0.47934E-03   -0.85316E-04 15760   0.297E-01    0.741E-01
DAV:  18    -0.279720550654E+03    0.13041E-03   -0.17957E-03 17000   0.310E-01    0.448E-01
DAV:  19    -0.279720833599E+03   -0.28294E-03   -0.85102E-04 17610   0.294E-01    0.254E-01
DAV:  20    -0.279720978943E+03   -0.14534E-03   -0.27663E-04 11420   0.184E-01    0.121E-01
DAV:  21    -0.279720976220E+03    0.27234E-05   -0.31296E-05  7960   0.137E-01
   1 F= -.27972098E+03 E0= -.27972098E+03  d E =-.267787E-16  mag=    10.0007
```

Transport needs the bands' slopes within a few kT of each edge, which a uniform mesh smooths over where a valley is narrow. So the levels were found on an 8×8×8 mesh. No band bends sharply enough near an edge to need a finer spacing there. The mesh has 150 distinct k-points. 37 valence and 12 conduction levels come within 1.2 eV of the edges, and BoltzTraP2 fitted each by a Fourier series that reaches 197 Å in real space.

These are the levels in eV that VASP returned at those k-points, beginning with the nearest to either edge. V1 is the highest valence level and C1 the lowest conduction level.

| k | V3 | V2 | V1 | C1 | C2 | C3 |
| --- | --- | --- | --- | --- | --- | --- |
| (0, 0, 0) | −0.0655 | −0.0309 | 0.0678 | 1.8802 | 1.9171 | 1.9367 |
| (0, 0, 0.125) | −0.0691 | −0.0306 | 0.0644 | 1.8831 | 1.9141 | 1.9373 |
| (0.5, 0.375, −0.25) | −0.1837 | −0.1598 | −0.0831 | 1.8455 | 1.8884 | 1.9949 |
| (0.5, 0.375, −0.375) | −0.1845 | −0.1588 | −0.0885 | 1.8467 | 1.8877 | 1.9942 |
| (0.375, 0.375, −0.375) | −0.1999 | −0.1580 | −0.1233 | 1.8481 | 1.9187 | 2.0078 |
| (0.5, 0.375, 0) | −0.1801 | −0.1544 | −0.1034 | 1.8497 | 1.8859 | 1.9924 |
| (0.375, 0.375, 0.5) | −0.1664 | −0.1431 | −0.1224 | 1.8503 | 1.9170 | 2.0068 |
| (0.375, 0.5, −0.375) | −0.1756 | −0.1645 | −0.1318 | 1.8503 | 1.9007 | 2.0053 |
| (0, 0, 0.25) | −0.0765 | −0.0285 | 0.0563 | 1.8900 | 1.9072 | 1.9386 |
| (0.375, 0.5, 0.5) | −0.1767 | −0.1477 | −0.1084 | 1.8520 | 1.8979 | 2.0078 |
| (0.5, 0.375, 0.125) | −0.1677 | −0.1436 | −0.1240 | 1.8529 | 1.8841 | 1.9909 |
| (0.375, 0.375, 0) | −0.1494 | −0.1290 | −0.0957 | 1.8536 | 1.9147 | 2.0054 |
| (0.5, 0.375, 0.25) | −0.1611 | −0.1385 | −0.1363 | 1.8543 | 1.8833 | 1.9903 |
| (0.375, 0.5, 0) | −0.1814 | −0.1143 | −0.0857 | 1.8544 | 1.8940 | 2.0108 |
| (0.5, 0.5, 0.25) | −0.1783 | −0.1511 | −0.1332 | 1.8558 | 1.8628 | 1.9994 |
| (0.375, 0.375, 0.125) | −0.1615 | −0.1057 | −0.0724 | 1.8561 | 1.9131 | 2.0043 |
| (0.375, 0.5, 0.125) | −0.1800 | −0.0932 | −0.0710 | 1.8564 | 1.8914 | 2.0127 |
| (0.5, 0.5, 0.125) | −0.1841 | −0.1512 | −0.1371 | 1.8565 | 1.8621 | 2.0003 |
| (0.5, 0.5, 0) | −0.1819 | −0.1516 | −0.1413 | 1.8573 | 1.8611 | 2.0022 |
| (0.125, −0.125, 0) | −0.0946 | −0.0822 | 0.0493 | 1.8993 | 1.9328 | 1.9413 |
| (0, 0, 0.375) | −0.0771 | −0.0238 | 0.0487 | 1.8964 | 1.9005 | 1.9399 |
| (0, 0, 0.5) | −0.0763 | −0.0211 | 0.0457 | 1.8976 | 1.8993 | 1.9404 |
| (0.5, 0.25, −0.25) | −0.1886 | −0.1354 | −0.0791 | 1.8642 | 1.9150 | 1.9956 |
| (0.125, −0.125, 0.25) | −0.0978 | −0.0772 | 0.0421 | 1.9019 | 1.9273 | 1.9473 |
| (0.5, 0.25, −0.375) | −0.1841 | −0.1446 | −0.0754 | 1.8656 | 1.9144 | 1.9944 |
| (0.375, 0.25, −0.375) | −0.2260 | −0.1588 | −0.1283 | 1.8673 | 1.9354 | 2.0084 |
| (0.5, 0.25, 0) | −0.1731 | −0.1541 | −0.0717 | 1.8689 | 1.9130 | 1.9917 |
| (0.375, 0.25, 0.5) | −0.2052 | −0.1551 | −0.1099 | 1.8701 | 1.9342 | 2.0073 |
| (0.5, 0.25, 0.125) | −0.1595 | −0.1371 | −0.0738 | 1.8723 | 1.9116 | 1.9890 |
| (0.375, −0.375, −0.375) | −0.1828 | −0.1547 | −0.0891 | 1.8733 | 1.8891 | 1.9887 |
| (0.5, 0.25, 0.25) | −0.1463 | −0.1220 | −0.0770 | 1.8738 | 1.9111 | 1.9879 |
| (0.375, 0.25, 0) | −0.1639 | −0.1153 | −0.0969 | 1.8741 | 1.9325 | 2.0056 |
| (0.375, −0.375, 0.5) | −0.1734 | −0.1413 | −0.0854 | 1.8743 | 1.8860 | 1.9899 |
| (0.125, −0.125, 0.375) | −0.0998 | −0.0696 | 0.0326 | 1.9052 | 1.9200 | 1.9563 |
| (0.375, −0.375, 0) | −0.1615 | −0.1167 | −0.0786 | 1.8756 | 1.8817 | 1.9915 |
| (0.375, −0.375, 0.125) | −0.1541 | −0.1016 | −0.0724 | 1.8767 | 1.8788 | 1.9928 |
| (0.375, 0.25, 0.125) | −0.1373 | −0.1005 | −0.0754 | 1.8770 | 1.9314 | 2.0044 |
| (0.125, −0.125, 0.5) | −0.0959 | −0.0627 | 0.0263 | 1.9073 | 1.9150 | 1.9633 |
| (0.25, 0.375, −0.375) | −0.1814 | −0.1509 | −0.1169 | 1.8828 | 1.9152 | 2.0115 |
| (0.25, 0.5, −0.375) | −0.1365 | −0.1340 | −0.0903 | 1.8828 | 1.9103 | 2.0071 |
| (0.25, 0.5, 0.5) | −0.1491 | −0.1300 | −0.0794 | 1.8840 | 1.9094 | 2.0050 |
| (0.25, 0.375, 0.5) | −0.1677 | −0.1647 | −0.1062 | 1.8843 | 1.9146 | 2.0108 |
| (0, 0.125, 0) | −0.1176 | −0.1048 | 0.0102 | 1.8863 | 1.9239 | 1.9280 |
| (0.25, 0.5, 0.375) | −0.1541 | −0.1127 | −0.0653 | 1.8871 | 1.9073 | 2.0019 |
| (0.375, −0.25, 0.125) | −0.1645 | −0.1215 | −0.0607 | 1.8871 | 1.9053 | 1.9776 |
| (0.25, 0.375, 0.375) | −0.1631 | −0.1358 | −0.0894 | 1.8881 | 1.9131 | 2.0093 |
| (0, 0.125, 0.125) | −0.1270 | −0.0975 | 0.0055 | 1.8887 | 1.9210 | 1.9290 |
| (0.375, −0.25, 0) | −0.1663 | −0.1151 | −0.0615 | 1.8899 | 1.9043 | 1.9804 |
| (0.25, 0.5, 0) | −0.1417 | −0.0916 | −0.0531 | 1.8906 | 1.9052 | 1.9990 |
| (0.25, 0.375, 0) | −0.1538 | −0.1049 | −0.0655 | 1.8920 | 1.9117 | 2.0076 |
| (0.125, 0.125, 0) | −0.1811 | −0.0847 | −0.0618 | 1.8921 | 1.9502 | 1.9631 |
| (0.25, 0.5, 0.125) | −0.1403 | −0.0821 | −0.0468 | 1.8922 | 1.9042 | 1.9977 |
| (0.125, 0, 0) | −0.0949 | −0.0522 | 0.0138 | 1.8924 | 1.9382 | 1.9568 |
| (0.25, 0.375, 0.125) | −0.1598 | −0.0926 | −0.0523 | 1.8937 | 1.9111 | 2.0069 |
| (0.375, 0.125, −0.375) | −0.2441 | −0.1981 | −0.1405 | 1.8937 | 1.9486 | 2.0077 |
| (0.375, −0.25, 0.5) | −0.1677 | −0.1087 | −0.0646 | 1.8941 | 1.9027 | 1.9845 |
| (0, 0.125, 0.25) | −0.1344 | −0.0969 | −0.0055 | 1.8943 | 1.9143 | 1.9314 |
| (0.125, −0.375, 0) | −0.1667 | −0.1422 | −0.1035 | 1.8947 | 1.9483 | 1.9583 |
| (0.125, 0.25, 0) | −0.1940 | −0.1124 | −0.0849 | 1.8950 | 1.9505 | 1.9653 |
| (0.125, 0.5, 0) | −0.1608 | −0.1374 | −0.1031 | 1.8959 | 1.9458 | 1.9609 |
| (0.125, −0.375, 0.25) | −0.1301 | −0.1112 | −0.0906 | 1.8959 | 1.9509 | 1.9550 |
| (0.125, 0.125, 0.25) | −0.1848 | −0.1143 | −0.0871 | 1.8962 | 1.9458 | 1.9639 |
| (0.125, 0.5, 0.25) | −0.1553 | −0.1108 | −0.1014 | 1.8966 | 1.9433 | 1.9625 |
| (0.375, 0.125, 0.5) | −0.2227 | −0.1575 | −0.1176 | 1.8967 | 1.9474 | 2.0060 |
| (0.125, 0, 0.25) | −0.1188 | −0.0562 | 0.0018 | 1.8969 | 1.9331 | 1.9592 |
| (0.125, 0.375, 0) | −0.1579 | −0.1460 | −0.0929 | 1.8971 | 1.9445 | 1.9663 |
| (0.125, 0.5, 0.375) | −0.1392 | −0.0874 | −0.0792 | 1.8975 | 1.9400 | 1.9643 |
| (0.125, 0.25, 0.25) | −0.1685 | −0.1390 | −0.1151 | 1.8976 | 1.9473 | 1.9658 |
| (0.125, −0.375, 0.375) | −0.1004 | −0.0808 | −0.0675 | 1.8977 | 1.9497 | 1.9548 |
| (0.375, −0.25, −0.375) | −0.1619 | −0.1064 | −0.0686 | 1.8977 | 1.9011 | 1.9880 |
| (0.125, 0.375, 0.25) | −0.1608 | −0.1336 | −0.1106 | 1.8983 | 1.9419 | 1.9668 |
| (0.125, 0.5, 0.5) | −0.1290 | −0.0712 | −0.0653 | 1.8983 | 1.9380 | 1.9656 |
| (0.25, 0.25, −0.375) | −0.2199 | −0.1861 | −0.1575 | 1.8983 | 1.9198 | 2.0170 |
| (0, 0.25, 0) | −0.1336 | −0.1321 | −0.1014 | 1.8985 | 1.9149 | 1.9392 |
| (0.125, −0.375, 0.5) | −0.0859 | −0.0622 | −0.0538 | 1.8990 | 1.9457 | 1.9580 |
| (0, 0.125, 0.375) | −0.1409 | −0.1024 | −0.0166 | 1.8995 | 1.9077 | 1.9342 |
| (0.25, −0.375, 0.125) | −0.1557 | −0.0894 | −0.0370 | 1.8996 | 1.9099 | 1.9890 |
| (0.125, −0.25, 0) | −0.1430 | −0.1385 | −0.0269 | 1.8999 | 1.9360 | 1.9436 |
| (0.125, 0.375, 0.375) | −0.1731 | −0.1139 | −0.1029 | 1.9000 | 1.9384 | 1.9673 |
| (0.25, 0.25, 0.5) | −0.2002 | −0.1991 | −0.1427 | 1.9000 | 1.9190 | 2.0166 |
| (0, 0.25, 0.125) | −0.1362 | −0.1244 | −0.0990 | 1.9001 | 1.9161 | 1.9367 |
| (0.25, −0.375, 0) | −0.1536 | −0.0943 | −0.0413 | 1.9002 | 1.9093 | 1.9889 |
| (0.5, 0.125, −0.25) | −0.2002 | −0.1625 | −0.1436 | 1.9005 | 1.9353 | 2.0052 |
| (0.125, −0.25, 0.25) | −0.1223 | −0.1043 | −0.0294 | 1.9010 | 1.9357 | 1.9450 |
| (0.125, 0.375, 0.5) | −0.1749 | −0.0996 | −0.0919 | 1.9011 | 1.9360 | 1.9676 |
| (0.375, 0.125, 0) | −0.1486 | −0.1221 | −0.0964 | 1.9011 | 1.9459 | 2.0037 |
| (0.125, 0.25, 0.375) | −0.1794 | −0.1469 | −0.1303 | 1.9014 | 1.9430 | 1.9664 |
| (0, 0.125, 0.5) | −0.1437 | −0.1041 | −0.0212 | 1.9015 | 1.9050 | 1.9354 |
| (0.25, −0.375, 0.375) | −0.1556 | −0.1016 | −0.0509 | 1.9015 | 1.9084 | 1.9852 |
| (0.25, −0.375, −0.375) | −0.1392 | −0.1052 | −0.0701 | 1.9018 | 1.9095 | 1.9769 |
| (0.5, 0.125, −0.375) | −0.1767 | −0.1372 | −0.1274 | 1.9018 | 1.9346 | 2.0045 |
| (0.125, 0.125, 0.375) | −0.1693 | −0.1558 | −0.1049 | 1.9019 | 1.9397 | 1.9651 |
| (0.25, −0.375, 0.5) | −0.1490 | −0.1044 | −0.0627 | 1.9019 | 1.9088 | 1.9795 |
| (0.125, −0.25, 0.375) | −0.0965 | −0.0806 | −0.0287 | 1.9026 | 1.9293 | 1.9536 |
| (0.125, 0, 0.375) | −0.1258 | −0.0624 | −0.0108 | 1.9030 | 1.9260 | 1.9628 |
| (0, 0.25, 0.25) | −0.1388 | −0.1237 | −0.1010 | 1.9033 | 1.9193 | 1.9306 |
| (0.125, −0.25, 0.5) | −0.0795 | −0.0709 | −0.0261 | 1.9038 | 1.9244 | 1.9609 |
| (0.25, 0.25, 0.375) | −0.1678 | −0.1561 | −0.1152 | 1.9040 | 1.9169 | 2.0155 |
| (0.125, 0.25, 0.5) | −0.2048 | −0.1335 | −0.1274 | 1.9042 | 1.9400 | 1.9668 |
| (0.375, 0.125, 0.125) | −0.1094 | −0.0995 | −0.0840 | 1.9044 | 1.9447 | 2.0020 |
| (0.5, 0.125, 0) | −0.1517 | −0.1076 | −0.0965 | 1.9049 | 1.9328 | 2.0026 |
| (0, 0.25, 0.375) | −0.1395 | −0.1384 | −0.1119 | 1.9059 | 1.9227 | 1.9250 |
| (0.125, 0.125, 0.5) | −0.1874 | −0.1582 | −0.1099 | 1.9059 | 1.9355 | 1.9660 |
| (0.25, −0.25, 0.125) | −0.1677 | −0.1176 | 0.0002 | 1.9078 | 1.9365 | 1.9700 |
| (0, 0.25, 0.5) | −0.1620 | −0.1370 | −0.1216 | 1.9068 | 1.9218 | 1.9251 |
| (0.125, 0, 0.5) | −0.1243 | −0.0653 | −0.0173 | 1.9070 | 1.9212 | 1.9657 |
| (0.25, 0.25, 0) | −0.1498 | −0.1172 | −0.0745 | 1.9082 | 1.9146 | 2.0143 |
| (0.5, 0.125, 0.125) | −0.1413 | −0.0887 | −0.0742 | 1.9082 | 1.9309 | 2.0009 |
| (0.25, −0.25, 0) | −0.1495 | −0.1168 | −0.0041 | 1.9087 | 1.9352 | 1.9712 |
| (0, 0.375, 0) | −0.1969 | −0.1365 | −0.1194 | 1.9091 | 1.9112 | 1.9553 |
| (0.5, 0.125, 0.25) | −0.1354 | −0.0820 | −0.0666 | 1.9097 | 1.9301 | 2.0002 |
| (0, 0.375, 0.125) | −0.1754 | −0.1399 | −0.1102 | 1.9099 | 1.9117 | 1.9531 |
| (0.25, 0.25, 0.125) | −0.1462 | −0.1023 | −0.0553 | 1.9102 | 1.9134 | 2.0139 |
| (0, 0.375, 0.25) | −0.1658 | −0.1412 | −0.1032 | 1.9109 | 1.9137 | 1.9479 |
| (0.25, −0.25, 0.375) | −0.1349 | −0.1104 | −0.0143 | 1.9111 | 1.9322 | 1.9693 |
| (0, 0.375, 0.375) | −0.1702 | −0.1416 | −0.1057 | 1.9116 | 1.9163 | 1.9427 |
| (0, 0.375, 0.5) | −0.1782 | −0.1410 | −0.1097 | 1.9118 | 1.9174 | 1.9404 |
| (0.375, 0, −0.375) | −0.1604 | −0.1522 | −0.1521 | 1.9120 | 1.9506 | 1.9952 |
| (0, 0.5, 0) | −0.2191 | −0.1386 | −0.1121 | 1.9123 | 1.9134 | 1.9636 |
| (0, 0.5, 0.125) | −0.2093 | −0.1367 | −0.1066 | 1.9125 | 1.9136 | 1.9617 |
| (0, 0.5, 0.25) | −0.2018 | −0.1362 | −0.0996 | 1.9130 | 1.9142 | 1.9571 |
| (0.25, 0.125, 0.125) | −0.1366 | −0.1016 | −0.0669 | 1.9133 | 1.9319 | 2.0093 |
| (0, 0.5, 0.375) | −0.1915 | −0.1396 | −0.0990 | 1.9137 | 1.9147 | 1.9525 |
| (0, 0.5, 0.5) | −0.1876 | −0.1420 | −0.1004 | 1.9139 | 1.9150 | 1.9506 |
| (0.25, −0.25, 0.5) | −0.1313 | −0.1027 | −0.0245 | 1.9141 | 1.9291 | 1.9648 |
| (0.25, 0.125, 0) | −0.1355 | −0.1189 | −0.0865 | 1.9146 | 1.9303 | 2.0099 |
| (0.375, 0, 0.5) | −0.1541 | −0.1385 | −0.1348 | 1.9146 | 1.9497 | 1.9915 |
| (0.375, −0.125, −0.375) | −0.0980 | −0.0864 | −0.0603 | 1.9147 | 1.9278 | 1.9855 |
| (0.25, 0, 0.125) | −0.1088 | −0.0944 | −0.0737 | 1.9149 | 1.9489 | 1.9890 |
| (0.25, −0.25, −0.375) | −0.1178 | −0.1009 | −0.0289 | 1.9155 | 1.9276 | 1.9627 |
| (0.375, −0.125, 0.5) | −0.1104 | −0.0908 | −0.0725 | 1.9162 | 1.9265 | 1.9802 |
| (0.25, 0, 0) | −0.1306 | −0.0928 | −0.0846 | 1.9165 | 1.9474 | 1.9884 |
| (0.25, 0.125, 0.375) | −0.1743 | −0.1640 | −0.1162 | 1.9176 | 1.9265 | 2.0112 |
| (0.375, 0, 0) | −0.1563 | −0.1364 | −0.1265 | 1.9184 | 1.9485 | 1.9863 |
| (0.375, −0.125, 0) | −0.1331 | −0.1059 | −0.0958 | 1.9185 | 1.9245 | 1.9735 |
| (0.25, −0.125, 0.125) | −0.1267 | −0.0895 | −0.0224 | 1.9188 | 1.9503 | 1.9630 |
| (0.25, −0.125, 0) | −0.1314 | −0.0795 | −0.0255 | 1.9195 | 1.9483 | 1.9667 |
| (0.25, 0, 0.375) | −0.1677 | −0.1043 | −0.0993 | 1.9201 | 1.9440 | 1.9840 |
| (0.25, 0.125, 0.5) | −0.2133 | −0.2079 | −0.1378 | 1.9201 | 1.9233 | 2.0102 |
| (0.25, 0.125, −0.375) | −0.2332 | −0.1921 | −0.1558 | 1.9201 | 1.9229 | 2.0087 |
| (0.375, −0.125, 0.125) | −0.1566 | −0.1303 | −0.1251 | 1.9206 | 1.9226 | 1.9689 |
| (0.25, −0.125, 0.375) | −0.1283 | −0.0709 | −0.0318 | 1.9213 | 1.9452 | 1.9687 |
| (0.375, 0, 0.125) | −0.1642 | −0.1463 | −0.1249 | 1.9213 | 1.9477 | 1.9825 |
| (0.25, −0.125, 0.5) | −0.1062 | −0.0716 | −0.0369 | 1.9230 | 1.9429 | 1.9649 |
| (0.25, 0, 0.5) | −0.1633 | −0.1211 | −0.1142 | 1.9237 | 1.9406 | 1.9793 |
| (0.25, −0.125, −0.375) | −0.0838 | −0.0825 | −0.0386 | 1.9237 | 1.9420 | 1.9630 |
| (0.25, 0, −0.375) | −0.1493 | −0.1365 | −0.1286 | 1.9251 | 1.9392 | 1.9774 |
| (0.5, 0, 0.25) | −0.1702 | −0.1693 | −0.1566 | 1.9283 | 1.9360 | 2.0155 |
| (0.5, 0, 0.125) | −0.1617 | −0.1534 | −0.1436 | 1.9289 | 1.9355 | 2.0157 |
| (0.5, 0, 0) | −0.1540 | −0.1483 | −0.1373 | 1.9295 | 1.9348 | 2.0160 |

BoltzTraP2 returned 0.0678 eV for the valence band's top and 1.8392 eV for the conduction band's bottom. Their difference is a gap of 1.771 eV, against 1.156 eV in the run that relaxed the cell, which had rVV10 and other settings, and no Hubbard term. The gap is left as it is, with no hybrid's correction.

A series can swing between its points, so 40 further k-points beside the edges were calculated and kept out of the fit:

| k | V1 calculated | V1 fitted | C1 calculated | C1 fitted |
| --- | --- | --- | --- | --- |
| (0.004, −0.009, −0.005) | 0.0677 | 0.0677 | 1.8803 | 1.8803 |
| (−0.02, −0.007, 0.014) | 0.0653 | 0.0653 | 1.8807 | 1.8806 |
| (−0.012, 0.024, −0.035) | 0.0667 | 0.0669 | 1.8808 | 1.8809 |
| (−0.051, 0.044, 0.028) | 0.0645 | 0.0650 | 1.8842 | 1.8845 |
| (0.004, −0.009, 0.12) | 0.0646 | 0.0646 | 1.8829 | 1.8829 |
| (−0.02, −0.007, 0.139) | 0.0604 | 0.0604 | 1.8846 | 1.8845 |
| (−0.012, 0.024, 0.09) | 0.0648 | 0.0650 | 1.8824 | 1.8824 |
| (−0.051, 0.044, 0.153) | 0.0583 | 0.0587 | 1.8889 | 1.8890 |
| (0.004, −0.009, 0.245) | 0.0567 | 0.0566 | 1.8896 | 1.8896 |
| (−0.02, −0.007, 0.264) | 0.0518 | 0.0518 | 1.8917 | 1.8917 |
| (−0.012, 0.024, 0.215) | 0.0574 | 0.0575 | 1.8886 | 1.8886 |
| (−0.051, 0.044, 0.278) | 0.0498 | 0.0498 | 1.8955 | 1.8954 |
| (0.004, −0.009, 0.37) | 0.0489 | 0.0489 | 1.8962 | 1.8962 |
| (−0.02, −0.007, 0.389) | 0.0448 | 0.0448 | 1.8976 | 1.8971 |
| (−0.012, 0.024, 0.34) | 0.0492 | 0.0492 | 1.8954 | 1.8955 |
| (−0.051, 0.044, 0.403) | 0.0437 | 0.0437 | 1.9001 | 1.8993 |
| (0.129, −0.134, −0.005) | 0.0470 | 0.0468 | 1.9005 | 1.9003 |
| (0.105, −0.131, 0.014) | 0.0485 | 0.0483 | 1.8966 | 1.8963 |
| (0.113, −0.101, −0.035) | 0.0526 | 0.0530 | 1.8964 | 1.8968 |
| (0.074, −0.081, 0.028) | 0.0608 | 0.0615 | 1.8883 | 1.8888 |
| (0.379, 0.366, 0.495) | −0.1206 | −0.1211 | 1.8507 | 1.8506 |
| (0.355, 0.369, −0.486) | −0.1292 | −0.1239 | 1.8539 | 1.8555 |
| (0.363, 0.399, 0.465) | −0.1140 | −0.1150 | 1.8516 | 1.8521 |
| (0.324, 0.419, −0.472) | −0.1256 | −0.1165 | 1.8577 | 1.8607 |
| (0.379, 0.366, −0.38) | −0.1195 | −0.1223 | 1.8483 | 1.8482 |
| (0.355, 0.369, −0.361) | −0.1327 | −0.1263 | 1.8519 | 1.8535 |
| (0.363, 0.399, −0.41) | −0.1357 | −0.1260 | 1.8490 | 1.8495 |
| (0.324, 0.419, −0.347) | −0.1468 | −0.1244 | 1.8562 | 1.8592 |
| (−0.496, 0.366, −0.005) | −0.0993 | −0.0990 | 1.8504 | 1.8503 |
| (0.48, 0.369, 0.014) | −0.1085 | −0.1056 | 1.8485 | 1.8477 |
| (0.488, 0.399, −0.035) | −0.1089 | −0.1092 | 1.8469 | 1.8475 |
| (0.449, 0.419, 0.028) | −0.1275 | −0.1170 | 1.8460 | 1.8457 |
| (−0.496, 0.366, −0.38) | −0.0855 | −0.0853 | 1.8477 | 1.8475 |
| (0.48, 0.369, −0.361) | −0.0866 | −0.0886 | 1.8445 | 1.8433 |
| (0.488, 0.399, −0.41) | −0.1020 | −0.1027 | 1.8454 | 1.8461 |
| (0.449, 0.419, −0.347) | −0.1111 | −0.1145 | 1.8415 | 1.8410 |
| (−0.496, 0.366, −0.255) | −0.0793 | −0.0792 | 1.8463 | 1.8461 |
| (0.48, 0.369, −0.236) | −0.0831 | −0.0855 | 1.8438 | 1.8425 |
| (0.488, 0.399, −0.285) | −0.0951 | −0.0962 | 1.8438 | 1.8445 |
| (0.449, 0.419, −0.222) | −0.1105 | −0.1144 | 1.8413 | 1.8409 |

Over all the bands, weighted by how near each level is to its edge, the root mean square miss is 2.9 meV. The series overshoots the calculated edges by 6 meV at most.

### Valleys and band edges

A valley is a minimum of a band's distance from the gap. Minima with a barrier of under 15 meV between them count as one valley, which is placed at a point of symmetry if it holds one, and its depth is that of its lowest point. These lie within 0.3 eV of their edge. Copies are those that symmetry makes, less any that are joined in that way, and more copies or bands hold more carriers at the same energy. Each band here holds one electron to a cell, since the two spins are counted apart.

| Carriers | k | Depth (eV) | Copies | Bands |
| --- | --- | --- | --- | --- |
| holes | (0, 0, 0) | 0.000 | 1 | 1 |
| holes | (0, 0, 0.5) | 0.089 | 1 | 1 |
| holes | (0.133, −0.383, −0.433) | 0.127 | 2 | 1 |
| holes | (0, 0, 0) | 0.133 | 1 | 2 |
| holes | (0.3, −0.467, 0.15) | 0.136 | 2 | 1 |
| holes | (0.433, 0.167, 0.217) | 0.143 | 2 | 1 |
| holes | (0, 0, −0.267) | 0.165 | 1 | 1 |
| holes | (0.383, 0.133, 0.183) | 0.172 | 2 | 1 |
| holes | (0.133, −0.15, −0.433) | 0.181 | 2 | 1 |
| holes | (−0.15, 0.117, 0.433) | 0.199 | 2 | 1 |
| electrons | (0.433, 0.4, −0.283) | 0.000 | 2 | 1 |
| electrons | (0.5, 0.5, 0) | 0.022 | 1 | 1 |
| electrons | (0, 0, 0) | 0.041 | 1 | 1 |
| electrons | (0, 0, 0.5) | 0.060 | 1 | 1 |
| electrons | (0, 0, 0) | 0.086 | 1 | 1 |
| electrons | (0.133, −0.383, −0.433) | 0.124 | 2 | 1 |
| electrons | (−0.317, 0.3, 0.35) | 0.168 | 2 | 1 |
| electrons | (0.5, 0.5, 0) | 0.194 | 1 | 1 |
| electrons | (0, 0.5, 0.5) | 0.292 | 1 | 1 |

The highest valence band is 0.23 eV wide among the calculated points, and the lowest conduction band 0.08 eV.

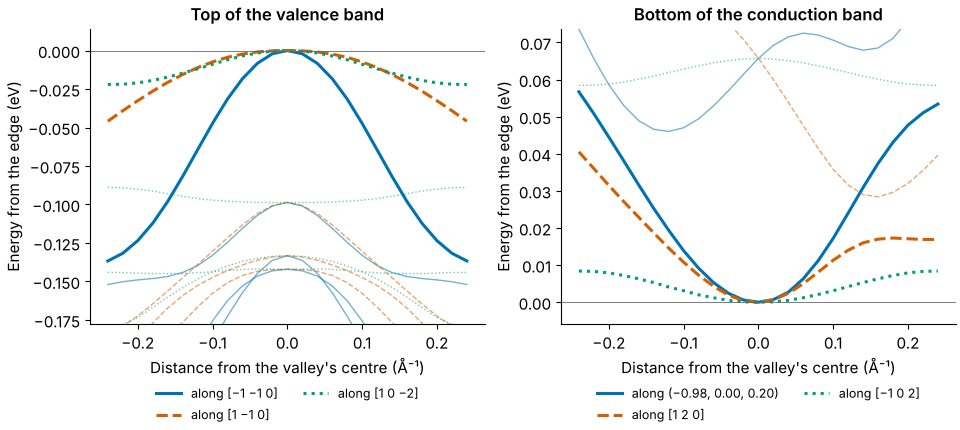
The interpolated bands of Li4Fe2SnBr14 (F3) near each edge, in r²SCAN+U, along the three principal axes of that side's conductivity. Thick lines are the band at the edge, and thin ones any of the next three that come into view. The two panels have their own scales.

The band at the holes' edge, in eV from that edge, through k = (0, 0, 0):

| Distance (Å⁻¹) | Along [−1 −1 0] | Along [1 −1 0] | Along [1 0 −2] |
| --- | --- | --- | --- |
| −0.24 | −0.1367 | −0.0459 | −0.0221 |
| −0.22 | −0.1317 | −0.0391 | −0.0219 |
| −0.20 | −0.1235 | −0.0326 | −0.0210 |
| −0.18 | −0.1122 | −0.0264 | −0.0194 |
| −0.16 | −0.0981 | −0.0207 | −0.0173 |
| −0.14 | −0.0818 | −0.0156 | −0.0147 |
| −0.12 | −0.0645 | −0.0111 | −0.0119 |
| −0.10 | −0.0473 | −0.0074 | −0.0089 |
| −0.08 | −0.0315 | −0.0044 | −0.0060 |
| −0.06 | −0.0183 | −0.0023 | −0.0035 |
| −0.04 | −0.0083 | −0.0009 | −0.0016 |
| −0.02 | −0.0021 | −0.0002 | −0.0004 |
| 0.00 | 0.0000 | 0.0000 | 0.0000 |
| 0.02 | −0.0021 | −0.0002 | −0.0004 |
| 0.04 | −0.0083 | −0.0009 | −0.0016 |
| 0.06 | −0.0183 | −0.0023 | −0.0035 |
| 0.08 | −0.0315 | −0.0044 | −0.0060 |
| 0.10 | −0.0473 | −0.0074 | −0.0089 |
| 0.12 | −0.0645 | −0.0111 | −0.0119 |
| 0.14 | −0.0818 | −0.0156 | −0.0147 |
| 0.16 | −0.0981 | −0.0207 | −0.0173 |
| 0.18 | −0.1122 | −0.0264 | −0.0194 |
| 0.20 | −0.1235 | −0.0326 | −0.0210 |
| 0.22 | −0.1317 | −0.0391 | −0.0219 |
| 0.24 | −0.1367 | −0.0459 | −0.0221 |

Its rise is its mean move away from the gap at ±0.04 Å⁻¹, and a parabola has m/mₑ = 3.81 eV Å² × k² over that rise. These masses are the fitted series' at this one point, and the next section's average over all the warm carriers. A rise that is smaller than the fit's miss of 2.9 meV gives only a rough one.

| Along | Rise (meV) | Mass (mₑ) |
| --- | --- | --- |
| [−1 −1 0] | 8.30 | 0.73 |
| [1 −1 0] | 0.90 | 6.8 |
| [1 0 −2] | 1.60 | 3.8 |

The band at the electrons' edge, in eV from that edge, through k = (0.433, 0.4, −0.283):

| Distance (Å⁻¹) | Along (−0.98, 0.00, 0.20) | Along [1 2 0] | Along [−1 0 2] |
| --- | --- | --- | --- |
| −0.24 | 0.0567 | 0.0405 | 0.0084 |
| −0.22 | 0.0508 | 0.0360 | 0.0083 |
| −0.20 | 0.0445 | 0.0315 | 0.0079 |
| −0.18 | 0.0381 | 0.0271 | 0.0072 |
| −0.16 | 0.0316 | 0.0229 | 0.0063 |
| −0.14 | 0.0253 | 0.0187 | 0.0053 |
| −0.12 | 0.0194 | 0.0146 | 0.0041 |
| −0.10 | 0.0139 | 0.0108 | 0.0031 |
| −0.08 | 0.0092 | 0.0073 | 0.0020 |
| −0.06 | 0.0053 | 0.0043 | 0.0012 |
| −0.04 | 0.0024 | 0.0019 | 0.0005 |
| −0.02 | 0.0006 | 0.0004 | 0.0001 |
| 0.00 | 0.0000 | 0.0000 | 0.0000 |
| 0.02 | 0.0007 | 0.0006 | 0.0001 |
| 0.04 | 0.0027 | 0.0024 | 0.0005 |
| 0.06 | 0.0063 | 0.0050 | 0.0012 |
| 0.08 | 0.0112 | 0.0081 | 0.0021 |
| 0.10 | 0.0172 | 0.0113 | 0.0031 |
| 0.12 | 0.0240 | 0.0140 | 0.0042 |
| 0.14 | 0.0309 | 0.0160 | 0.0053 |
| 0.16 | 0.0374 | 0.0170 | 0.0063 |
| 0.18 | 0.0431 | 0.0173 | 0.0072 |
| 0.20 | 0.0477 | 0.0171 | 0.0079 |
| 0.22 | 0.0510 | 0.0169 | 0.0083 |
| 0.24 | 0.0534 | 0.0169 | 0.0084 |

Its rises and masses are found in the same way. A rise that is smaller than the fit's miss gives only a rough mass.

| Along | Rise (meV) | Mass (mₑ) |
| --- | --- | --- |
| (−0.98, 0.00, 0.20) | 2.55 | 2.4 |
| [1 2 0] | 2.15 | 2.8 |
| [−1 0 2] | 0.50 | 12 |

### Effective masses

The mass that counts for conduction averages over every valley and band that the carriers occupy. With one time τ between collisions, σ = ne²τ/m, so the calculated σ/τ and n give the tensor 1/m without any knowledge of τ.

For holes at 300 K, BoltzTraP2 returned these densities and conductivities, with σ/τ in 10¹⁶ S/(m s):

| Fermi level into the band (eV) | Holes per cm³ | xx | xy | xz | yy | yz | zz |
| --- | --- | --- | --- | --- | --- | --- | --- |
| −0.220 | 1.17×10¹⁶ | 0.0167 | 0.0000 | 0.0138 | 0.0031 | 0.0000 | 0.0267 |
| −0.200 | 2.53×10¹⁶ | 0.0361 | 0.0000 | 0.0300 | 0.0067 | 0.0000 | 0.0579 |
| −0.180 | 5.48×10¹⁶ | 0.0783 | 0.0000 | 0.0650 | 0.0146 | 0.0000 | 0.1256 |
| −0.160 | 1.19×10¹⁷ | 0.1697 | 0.0000 | 0.1409 | 0.0316 | 0.0000 | 0.2722 |
| −0.140 | 2.57×10¹⁷ | 0.3676 | 0.0000 | 0.3052 | 0.0684 | 0.0000 | 0.5896 |
| −0.120 | 5.57×10¹⁷ | 0.7954 | 0.0000 | 0.6601 | 0.1479 | 0.0000 | 1.2754 |
| −0.100 | 1.20×10¹⁸ | 1.7170 | 0.0000 | 1.4244 | 0.3191 | 0.0000 | 2.7525 |
| −0.080 | 2.59×10¹⁸ | 3.6893 | 0.0000 | 3.0576 | 0.6848 | 0.0000 | 5.9105 |
| −0.060 | 5.53×10¹⁸ | 7.8500 | −0.0001 | 6.4919 | 1.4535 | 0.0000 | 12.5591 |
| −0.040 | 1.16×10¹⁹ | 16.3793 | −0.0001 | 13.4851 | 3.0205 | 0.0000 | 26.1317 |
| −0.020 | 2.36×10¹⁹ | 32.9588 | −0.0003 | 26.8874 | 6.0504 | 0.0000 | 52.2890 |
| 0.000 | 4.59×10¹⁹ | 62.5193 | −0.0004 | 50.0916 | 11.5113 | −0.0001 | 98.1502 |
| +0.020 | 8.36×10¹⁹ | 109.5020 | −0.0002 | 84.8219 | 20.8257 | 0.0002 | 168.8420 |

Between those rows, the 1.0×10¹⁷ holes per cm³ of a net doping of 10¹⁷ have this σ/τ, in the same unit:

```
    0.1428     0.0000     0.1186
    0.0000     0.0266     0.0000
    0.1186     0.0000     0.2291
```

Dividing by ne²/mₑ = 0.2818, also in that unit, gives 1/m in 1/mₑ:

```
    0.507     0.000     0.421
    0.000     0.094     0.000
    0.421     0.000     0.813
```

Its principal masses are 0.90 along [1 1 0], 4.7 along [1 −1 0] and 11 along [1 0 −2]. The conductivity mass of grains side by side is their harmonic mean, 2.12 mₑ. The Fermi level lies 0.164 eV from the edge, inside the gap, where one parabolic band of free electrons would hold 4.33×10¹⁶ per cm³. The density-of-states mass is therefore (1.00×10¹⁷/4.33×10¹⁶)^(2/3) = 1.75 mₑ.

With four different tenths of the k-points left out of the fit, though never the two at the edges, the conductivity mass is 2.123, 2.127, 2.132 and 2.122. Its largest change, 0.0098 mₑ, is taken as the error from the sampling.

For electrons at 300 K, BoltzTraP2 returned these densities and conductivities, with σ/τ in 10¹⁶ S/(m s):

| Fermi level into the band (eV) | Electrons per cm³ | xx | xy | xz | yy | yz | zz |
| --- | --- | --- | --- | --- | --- | --- | --- |
| −0.271 | 1.14×10¹⁶ | 0.0055 | 0.0000 | −0.0006 | 0.0003 | 0.0000 | 0.0026 |
| −0.251 | 2.47×10¹⁶ | 0.0119 | 0.0000 | −0.0013 | 0.0006 | 0.0000 | 0.0057 |
| −0.231 | 5.36×10¹⁶ | 0.0257 | 0.0000 | −0.0029 | 0.0013 | 0.0000 | 0.0124 |
| −0.211 | 1.16×10¹⁷ | 0.0557 | 0.0000 | −0.0062 | 0.0029 | 0.0000 | 0.0268 |
| −0.191 | 2.52×10¹⁷ | 0.1208 | 0.0000 | −0.0134 | 0.0062 | 0.0000 | 0.0581 |
| −0.171 | 5.46×10¹⁷ | 0.2617 | 0.0000 | −0.0291 | 0.0135 | 0.0000 | 0.1259 |
| −0.151 | 1.18×10¹⁸ | 0.5669 | 0.0000 | −0.0630 | 0.0292 | 0.0000 | 0.2727 |
| −0.131 | 2.56×10¹⁸ | 1.2269 | 0.0000 | −0.1364 | 0.0632 | 0.0000 | 0.5901 |
| −0.111 | 5.54×10¹⁸ | 2.6502 | 0.0000 | −0.2947 | 0.1366 | 0.0000 | 1.2744 |
| −0.091 | 1.20×10¹⁹ | 5.7018 | 0.0000 | −0.6344 | 0.2940 | 0.0000 | 2.7399 |
| −0.071 | 2.57×10¹⁹ | 12.1639 | 0.0000 | −1.3555 | 0.6276 | 0.0000 | 5.8365 |
| −0.051 | 5.46×10¹⁹ | 25.5028 | 0.0000 | −2.8492 | 1.3176 | 0.0000 | 12.1989 |

Between those rows, the 1.0×10¹⁷ electrons per cm³ of a net doping of 10¹⁷ have this σ/τ, in the same unit:

```
    0.047989     0.000000    -0.005334
    0.000000     0.002474     0.000000
   -0.005334     0.000000     0.023088
```

Dividing by ne²/mₑ = 0.2818, also in that unit, gives 1/m in 1/mₑ:

```
    0.17030     0.00000    -0.01893
    0.00000     0.00878     0.00000
   -0.01893     0.00000     0.08193
```

Its principal masses are 5.7 along (0.98, 0.00, −0.20), 13 along [1 2 0] and over 30 along [1 0 −2]. The conductivity mass of grains side by side is their harmonic mean, 11.5 mₑ. The Fermi level lies 0.215 eV from the edge, inside the gap, where one parabolic band of free electrons would hold 6.08×10¹⁵ per cm³. The density-of-states mass is therefore (1.00×10¹⁷/6.08×10¹⁵)^(2/3) = 6.47 mₑ.

With four different tenths of the k-points left out of the fit, though never the two at the edges, the conductivity mass is 11.52, 11.52, 11.52 and 11.57. Its largest change, 0.072 mₑ, is taken as the error from the sampling. BoltzTraP2's four fits and sums, for both carriers, took 52 s on 4 CPUs (AMD EPYC).

Hotter carriers reach further from the edge, where a band is no longer a parabola and other valleys begin:

| Carriers | T (K) | Lightest | Middle | Heaviest | Conductivity mass | Density-of-states mass |
| --- | --- | --- | --- | --- | --- | --- |
| holes | 300 | 0.903 | 4.72 | 10.6 | 2.12 | 1.75 |
| holes | 600 | 2.14 | 5.63 | 8.77 | 3.95 | 2.73 |
| holes | 900 | 3.74 | 7.34 | 9.83 | 5.93 | 3.67 |
| electrons | 300 | 5.74 | 12.8 | over 30 | 11.5 | 6.47 |
| electrons | 600 | 10.9 | 27.4 | over 30 | 22.5 | 6.98 |
| electrons | 900 | 15.6 | over 30 | over 30 | over 30 | 6.73 |

### Polarons

A carrier in a polar crystal polarises the ions round it, and drags that cloud along. The coupling comes from the gap between the electronic permittivity ε∞ and the static one ε₀, which were calculated with the infrared response:

```
    4.267     0.000     0.064
    0.000     4.002     0.000
    0.064     0.000     3.550
```

```
   10.086     0.000     0.169
    0.000     8.770     0.000
    0.169     0.000     4.259
```

For long waves along x, y and z the longitudinal modes are the zeros of ε(ω), and each contributes a part of 1/ε∞ − 1/ε₀, here divided by three for the mean over the directions. The strongest are:

| Wave along | Energy (meV) | Frequency (THz) | Part of 1/ε∞ − 1/ε₀ |
| --- | --- | --- | --- |
| y | 38.3 | 9.26 | 0.0343 |
| x | 37.0 | 8.95 | 0.0201 |
| x | 34.2 | 8.27 | 0.0144 |
| z | 38.3 | 9.26 | 0.0141 |
| y | 30.4 | 7.36 | 0.0078 |
| x | 27.6 | 6.67 | 0.0029 |
| x | 35.3 | 8.54 | 0.0029 |
| x | 14.8 | 3.58 | 0.0022 |
| x | 23.8 | 5.75 | 0.0012 |
| y | 26.2 | 6.34 | 0.0009 |
| y | 13.8 | 3.35 | 0.0005 |
| x | 12.9 | 3.11 | 0.0005 |
| y | 15.3 | 3.70 | 0.0005 |

All of them add up to 0.1060. They are replaced by the one phonon that a slow carrier would absorb as often, which is 33.4 meV at 300 K.

For holes, with their conductivity mass at 300 K, Fröhlich's coupling is α = (1/ε∞ − 1/ε₀) √(m Ry/ħω) = 0.1060 × √(2.12 × 13.606/0.0334) = 3.12. Feynman's model ties the carrier by a spring to a second particle that stands for the cloud, and chooses its two frequencies v and w, in units of ω, to make the energy least. At 0 K they are 3.45 and 2.54, which binds the polaron by 109 meV. At 300 K the free energy is least for 6.81 and 4.56. The length √(ħ/mω) is 10.4 Å, so the radius is 10.4 × √(3v/(2(v² − w²))) = 6.6 Å. That is only a few atoms, so the continuum is marginal. The mass rises by a factor of about (v/w)² = 2.23, and Hellwarth and Biaggio's formula gives a mobility of 2.9 cm²/(V s).

For electrons, with their conductivity mass at 300 K, Fröhlich's coupling is α = (1/ε∞ − 1/ε₀) √(m Ry/ħω) = 0.1060 × √(11.5 × 13.606/0.0334) = 7.26. Feynman's model ties the carrier by a spring to a second particle that stands for the cloud, and chooses its two frequencies v and w, in units of ω, to make the energy least. At 0 K they are 6.21 and 1.54, which binds the polaron by 284 meV. At 300 K the free energy is least for 11.03 and 3.11. The length √(ħ/mω) is 4.5 Å, so the radius is 4.5 × √(3v/(2(v² − w²))) = 1.7 Å. That is under 5 Å, no more than a few bonds, so the continuum fails: its binding isn't to be believed, and its mass and mobility aren't given. Such a carrier is likely to trap itself on one site and move by hopping.

| Carriers | T (K) | Phonon (meV) | α | v | w | Radius (Å) | Mobility (cm²/(V s)) |
| --- | --- | --- | --- | --- | --- | --- | --- |
| holes | 300 | 33.4 | 3.12 | 6.81 | 4.56 | 6.6 | 2.9 |
| holes | 600 | 33.5 | 3.11 | 12.05 | 9.04 | 5.5 | 1.9 |
| holes | 900 | 33.5 | 3.11 | 17.33 | 13.75 | 5.0 | 1.6 |
| electrons | 300 | 33.4 | 7.26 | 11.03 | 3.11 | 1.7 | none |
| electrons | 600 | 33.5 | 7.24 | 16.23 | 7.11 | 1.5 | none |
| electrons | 900 | 33.5 | 7.24 | 21.72 | 11.50 | 1.4 | none |

The model takes one round, parabolic band, with its mass at 300 K in every row, and one phonon, and leaves out the short-range pull of the lattice, which can trap a carrier even where the radius is large.

### The undoped crystal, and its dopants

A band holds carriers as N = 2(m kT/2πħ²)^(3/2) levels at its edge would, with m the density-of-states mass above. Heat then excites nᵢ = √(N_c N_v) exp(−E_g/2kT) of each kind. The gap is 1.771 eV, as these bands have it, and is kept at its value for atoms at rest.

| T (K) | N_c (per cm³) | N_v (per cm³) | E_g/2kT | nᵢ (per cm³) | Fermi level above the valence top (eV) |
| --- | --- | --- | --- | --- | --- |
| 300 | 4.13×10²⁰ | 5.80×10¹⁹ | 34.26 | 2.04×10⁵ | 0.860 |
| 600 | 1.31×10²¹ | 3.20×10²⁰ | 17.13 | 2.35×10¹³ | 0.849 |
| 900 | 2.28×10²¹ | 9.16×10²⁰ | 11.42 | 1.59×10¹⁶ | 0.850 |

A singly charged acceptor that kept the band's shape would hold one of its holes as a hydrogen atom does. With the mean static permittivity of 7.705, it is bound by 13.606 eV × 2.12/7.705² = 486 meV, at a radius of 0.529 Å × 7.705/2.12 = 1.9 Å. That is under 5 Å, too small for this picture, so the real level depends on the dopant and is likely to be deep.

A singly charged donor that kept the band's shape would hold one of its electrons as a hydrogen atom does. With the mean static permittivity of 7.705, it is bound by 13.606 eV × 11.5/7.705² = 2630 meV, at a radius of 0.529 Å × 7.705/11.5 = 0.35 Å. That is under 5 Å, too small for this picture, so the real level depends on the dopant and is likely to be deep.

Doping fills the band, which moves the absorption edge up once the Fermi level is inside it, and the free carriers reflect light below their plasma energy ħ√((σ/τ)/(ε_vac ε∞)), where ε_vac is the vacuum's permittivity. Carriers with a mass over 3 are left out. With a mean ε∞ of 3.94, at 300 K:

| Carriers | Per cm³ | Fermi level into the band (eV) | Mean σ/τ (10¹⁶ S/(m s)) | Plasma energy (eV) |
| --- | --- | --- | --- | --- |
| holes | 10¹⁸ | −0.105 | 1.33 | 0.0128 |
| holes | 10¹⁹ | −0.044 | 13.1 | 0.0404 |
| holes | 10²⁰ | +0.026 | 117 | 0.120 |
| holes | 10²¹ | +0.124 | 711 | 0.297 |

### Limits

A mass's error bar is its largest change when a tenth of the k-points is left out of the fit. That covers the sampling alone, and not the functional or the model. Along [1 −1 0] and [1 0 −2] the holes' mass is over 3, so their motion that way would be by hopping, and band transport's values along it aren't to be believed. Two of the electrons' bands meet within 0.1 eV of the edge. The series rounds such a crossing, which can move the mass by more than its error bar. Spin–orbit coupling is left out of S18, though heavy elements make up much of a band edge in the run that relaxed the cell, so that side's mass is uncertain. Any open shell's filling is the one in which the run settled, and wasn't compared with others. No Boltzmann mobility is given. Moments that heat has disordered would scatter the carriers and change their bands, which this calculation leaves out. Whether the crystal can be doped is a question for its defects.

## Thermoelectric transport in Li4Fe2SnBr14 (F3)

The bands are VASP's, in r²SCAN, with a Hubbard U where the polymorph has one.

The values are those of state S18, which stands for the polymorph. The bands, and any rates of scattering, are those of the calculation of the carriers.

### From the bands alone

The Seebeck coefficient S is the mean entropy that a carrier takes with it, over its charge. It depends on how the time between collisions changes with energy, and not on its size, so with few carriers, all of one kind, the bands nearly settle it. Rigid bands are filled to each doping. Two simple models show how much it hangs on the scattering: one time for all carriers, and a rate in proportion to the density of states, as sound waves give. σ/τ is the conductivity for each second of that one time. A mean S is tr(σS)/tr σ, in which each direction counts by its conductivity, so off-diagonal terms can put it outside the three entries shown. The second model's rate can turn the sign of S, which is that model's doing and no prediction. Where heat excites about as many carriers as the doping gives, electrons and holes cancel in S, which then hangs on the gap and on the ratio of their times.

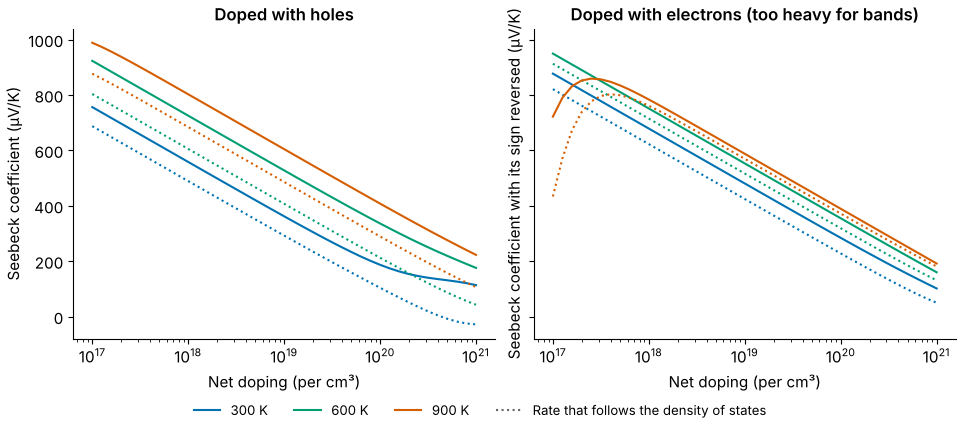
The Seebeck coefficient of Li4Fe2SnBr14 (F3) from its bands alone, for grains side by side. Solid lines give every carrier the same time between collisions, and dotted ones a rate of scattering in proportion to the density of states. Where the carriers are too heavy for bands, the values are only formal.

With holes, BoltzTraP2's sums give the following, with S in μV/K:

| T (K) | Net doping per cm³ | Fermi level into the band (eV) | S xx | S yy | S zz | Mean S | Mean S in the second model | σ/τ (S/(m s)) |
| --- | --- | --- | --- | --- | --- | --- | --- | --- |
| 300 | 10¹⁷ | −0.164 | +786 | +822 | +759 | +756 | +688 | 1.33×10¹⁵ |
| 300 | 3×10¹⁷ | −0.136 | +692 | +728 | +665 | +662 | +593 | 3.98×10¹⁵ |
| 300 | 10¹⁸ | −0.105 | +588 | +625 | +561 | +558 | +489 | 1.33×10¹⁶ |
| 300 | 3×10¹⁸ | −0.076 | +494 | +533 | +467 | +464 | +395 | 3.97×10¹⁶ |
| 300 | 10¹⁹ | −0.044 | +393 | +436 | +365 | +362 | +293 | 1.31×10¹⁷ |
| 300 | 3×10¹⁹ | −0.013 | +304 | +360 | +275 | +272 | +201 | 3.83×10¹⁷ |
| 300 | 10²⁰ | +0.026 | +220 | +310 | +189 | +187 | +104 | 1.17×10¹⁸ |
| 300 | 3×10²⁰ | +0.071 | +168 | +275 | +137 | +141 | +22 | 2.86×10¹⁸ |
| 300 | 10²¹ | +0.124 | +117 | +175 | +99 | +114 | −28 | 7.11×10¹⁸ |
| 600 | 10¹⁷ | −0.417 | +937 | +1008 | +916 | +923 | +804 | 7.14×10¹⁴ |
| 600 | 3×10¹⁷ | −0.360 | +843 | +913 | +822 | +829 | +709 | 2.14×10¹⁵ |
| 600 | 10¹⁸ | −0.298 | +739 | +810 | +718 | +725 | +605 | 7.14×10¹⁵ |
| 600 | 3×10¹⁸ | −0.241 | +645 | +715 | +624 | +631 | +511 | 2.14×10¹⁶ |
| 600 | 10¹⁹ | −0.179 | +541 | +612 | +520 | +528 | +407 | 7.11×10¹⁶ |
| 600 | 3×10¹⁹ | −0.122 | +448 | +518 | +427 | +435 | +314 | 2.11×10¹⁷ |
| 600 | 10²⁰ | −0.057 | +347 | +416 | +328 | +336 | +212 | 6.82×10¹⁷ |
| 600 | 3×10²⁰ | +0.004 | +261 | +323 | +245 | +254 | +125 | 1.90×10¹⁸ |
| 600 | 10²¹ | +0.078 | +174 | +220 | +167 | +176 | +43 | 5.34×10¹⁸ |
| 900 | 10¹⁷ | −0.706 | +977 | +1040 | +984 | +989 | +877 | 4.88×10¹⁴ |
| 900 | 3×10¹⁷ | −0.622 | +904 | +949 | +898 | +905 | +787 | 1.43×10¹⁵ |
| 900 | 10¹⁸ | −0.529 | +803 | +846 | +795 | +803 | +684 | 4.75×10¹⁵ |
| 900 | 3×10¹⁸ | −0.444 | +709 | +751 | +701 | +708 | +590 | 1.42×10¹⁶ |
| 900 | 10¹⁹ | −0.350 | +605 | +647 | +597 | +605 | +486 | 4.74×10¹⁶ |
| 900 | 3×10¹⁹ | −0.265 | +511 | +553 | +503 | +510 | +392 | 1.42×10¹⁷ |
| 900 | 10²⁰ | −0.170 | +408 | +449 | +401 | +408 | +289 | 4.67×10¹⁷ |
| 900 | 3×10²⁰ | −0.083 | +316 | +355 | +310 | +317 | +198 | 1.36×10¹⁸ |
| 900 | 10²¹ | +0.019 | +219 | +251 | +217 | +223 | +107 | 4.12×10¹⁸ |

With four different tenths of the k-points left out of the fit, the mean S at 300 K and 10¹⁹ holes per cm³ is +361.1, +362.0, +362.2 and +361.7.

With electrons, which are too heavy for band transport, so that these are formal values, BoltzTraP2's sums give the following, with S in μV/K:

| T (K) | Net doping per cm³ | Fermi level into the band (eV) | S xx | S yy | S zz | Mean S | Mean S in the second model | σ/τ (S/(m s)) |
| --- | --- | --- | --- | --- | --- | --- | --- | --- |
| 300 | 10¹⁷ | −0.215 | −883 | −889 | −864 | −877 | −821 | 2.45×10¹⁴ |
| 300 | 3×10¹⁷ | −0.187 | −789 | −794 | −769 | −783 | −726 | 7.35×10¹⁴ |
| 300 | 10¹⁸ | −0.156 | −685 | −691 | −666 | −679 | −623 | 2.45×10¹⁵ |
| 300 | 3×10¹⁸ | −0.127 | −590 | −596 | −571 | −584 | −528 | 7.34×10¹⁵ |
| 300 | 10¹⁹ | −0.096 | −487 | −492 | −467 | −481 | −425 | 2.44×10¹⁶ |
| 300 | 3×10¹⁹ | −0.067 | −393 | −399 | −373 | −386 | −330 | 7.24×10¹⁶ |
| 300 | 10²⁰ | −0.035 | −291 | −297 | −270 | −284 | −228 | 2.33×10¹⁷ |
| 300 | 3×10²⁰ | −0.003 | −201 | −207 | −178 | −194 | −138 | 6.33×10¹⁷ |
| 300 | 10²¹ | +0.038 | −112 | −108 | −79 | −102 | −50 | 1.58×10¹⁸ |
| 600 | 10¹⁷ | −0.490 | −955 | −946 | −941 | −950 | −913 | 1.25×10¹⁴ |
| 600 | 3×10¹⁷ | −0.433 | −860 | −852 | −847 | −855 | −818 | 3.76×10¹⁴ |
| 600 | 10¹⁸ | −0.371 | −757 | −748 | −743 | −751 | −715 | 1.25×10¹⁵ |
| 600 | 3×10¹⁸ | −0.314 | −662 | −653 | −648 | −657 | −620 | 3.75×10¹⁵ |
| 600 | 10¹⁹ | −0.252 | −558 | −550 | −545 | −553 | −517 | 1.25×10¹⁶ |
| 600 | 3×10¹⁹ | −0.195 | −464 | −455 | −450 | −458 | −422 | 3.73×10¹⁶ |
| 600 | 10²⁰ | −0.132 | −360 | −351 | −347 | −355 | −319 | 1.22×10¹⁷ |
| 600 | 3×10²⁰ | −0.072 | −266 | −256 | −253 | −261 | −226 | 3.51×10¹⁷ |
| 600 | 10²¹ | −0.001 | −164 | −151 | −155 | −160 | −131 | 1.01×10¹⁸ |
| 900 | 10¹⁷ | −0.776 | −840 | +18 | −588 | −722 | −434 | 1.00×10¹⁴ |
| 900 | 3×10¹⁷ | −0.693 | −873 | −713 | −842 | −858 | −794 | 2.65×10¹⁴ |
| 900 | 10¹⁸ | −0.600 | −785 | −770 | −786 | −784 | −761 | 8.69×10¹⁴ |
| 900 | 3×10¹⁸ | −0.514 | −691 | −688 | −695 | −691 | −673 | 2.60×10¹⁵ |
| 900 | 10¹⁹ | −0.421 | −588 | −585 | −592 | −588 | −570 | 8.67×10¹⁵ |
| 900 | 3×10¹⁹ | −0.335 | −493 | −490 | −497 | −493 | −475 | 2.59×10¹⁶ |
| 900 | 10²⁰ | −0.241 | −389 | −386 | −394 | −389 | −372 | 8.56×10¹⁶ |
| 900 | 3×10²⁰ | −0.153 | −294 | −291 | −300 | −295 | −279 | 2.50×10¹⁷ |
| 900 | 10²¹ | −0.051 | −190 | −188 | −200 | −192 | −181 | 7.56×10¹⁷ |

With four different tenths of the k-points left out of the fit, the mean S at 300 K and 10¹⁹ electrons per cm³ is −480.4, −480.6, −480.0 and −480.8.

### Limits

The error bar on a Seebeck coefficient from the bands alone is its largest change when a tenth of the k-points is left out of the fit. That covers the sampling alone, and not the functional or the model. Along [1 −1 0] and [1 0 −2] the holes' mass is over 3, so their motion that way would be by hopping, and band transport's values along it aren't to be believed. Two of the electrons' bands meet within 0.1 eV of the edge. The series rounds such a crossing, which can move the mass by more than its error bar. Spin–orbit coupling is left out of S18, though heavy elements make up much of a band edge in the run that relaxed the cell, so that side's mass is uncertain. U − J is 2.2 eV on Fe d, as fixed by matching HSE06's moment in this compound. The moments were started parallel, as in the lowest of the calculated orders that fit this cell, and the cell ended with 10.0 μB. That state is kept at every temperature. That parts the two spins' edges by 89 meV for holes and 500 meV for electrons. Once heat disorders the moments both spins would count alike, which can double a band's effective density of states and add up to (k/e) ln 2 to the size of its Seebeck coefficient. Any open shell's filling is the one in which the run settled, and wasn't compared with others. No power factor is given. Moments that heat has disordered would scatter the carriers and change their bands, which this calculation leaves out. The electrons are so heavy that they may hop, and the Seebeck coefficient of a band then doesn't apply. The bands are taken as rigid, and as they are at 0 K. Whether the crystal can be doped so far, or survives these temperatures, isn't decided here.
